# Simulated properties of VCo5F20, polymorph S10

The nominal charges in VCo5F20 are V +5, Co +3 and F -1. A structure search gave the polymorphs and their orderings their names. “The learned potential” is the interatomic potential of that search. These logs supplement a report on the compound, whose other calculations supply the inputs that aren't derived here.

S10, an ordered state, as relaxed in r²SCAN+rVV10 with no U, in fractional coordinates:
P1; a 5.247, b 9.585, c 13.878, α 79.8, β 81.0, γ 90.0
V 0.413 0.115 0.122
V 0.926 0.606 0.123
Co 0.813 0.354 0.634
Co 0.506 0.172 0.370
Co 0.900 0.545 0.831
Co 0.313 0.106 0.634
Co 0.007 0.423 0.371
Co 0.816 0.866 0.614
Co 0.512 0.677 0.353
Co 0.400 0.815 0.833
Co 0.317 0.604 0.613
Co 0.011 0.927 0.354
F 0.026 0.530 0.580
F 0.606 0.184 0.678
F 0.238 0.972 0.752
F 0.310 0.504 0.401
F 0.808 0.572 0.401
F 0.579 0.137 0.232
F 0.677 0.176 0.038
F 0.209 0.086 0.043
F 0.915 0.314 0.506
F 0.575 0.638 0.849
F 0.106 0.254 0.678
F 0.386 0.872 0.944
F 0.525 0.451 0.585
F 0.699 0.338 0.335
F 0.198 0.276 0.334
F 0.505 0.941 0.145
F 0.117 0.042 0.233
F 0.018 0.769 0.145
F 0.415 0.210 0.506
F 0.736 0.428 0.751
F 0.024 0.033 0.586
F 0.589 0.693 0.653
F 0.208 0.510 0.748
F 0.308 0.007 0.402
F 0.808 0.075 0.402
F 0.623 0.627 0.231
F 0.737 0.679 0.038
F 0.195 0.581 0.043
F 0.921 0.822 0.483
F 0.708 0.891 0.749
F 0.088 0.756 0.654
F 0.893 0.428 0.939
F 0.525 0.957 0.581
F 0.714 0.850 0.317
F 0.215 0.773 0.317
F 0.783 0.439 0.138
F 0.086 0.529 0.234
F 0.283 0.279 0.135
F 0.422 0.716 0.482
F 0.075 0.712 0.850
V has 6 F at 1.69–2.04 Å; Co has 5 or 6 F at 1.71–1.99 Å.
By those neighbours, no two V share an anion; the Co polyhedra share corners with one another and form sheets. All the bonds between cations and anions together form sheets.

A calculation below may use another cell or other axes, or relax the structure again.

## Thermal expansion and heat capacity of polymorph S10

The phonons here are calculated in the learned interatomic potential that was used for the structure search.

A harmonic crystal doesn't expand. A real one does because its frequencies change with strain, so that straining it can lower the phonons' free energy at the cost of some elastic energy. Two routes are taken. The first expands to first order about the static structure, which gives every direction. The second finds the least of the free energy over several volumes, which also gives the bulk modulus against temperature, but it keeps the static shape of the cell at each volume. Neither includes the change of frequency that the phonons' own amplitudes bring.

### Polymorph S10

The structure (P1, 52 atoms) was taken from DFT and relaxed again in the learned potential, since phonons need a structure at rest in the forces that are used. Its volume went from 13.042 to 13.311 Å³ per atom, a change of 2.1%, and the furthest that an atom moved within the cell was 0.148 Å. The conventional cell is then a = 5.255, b = 9.620 and c = 14.127 Å, with α = 79.9°, β = 80.1° and γ = 90.0°.

The force constants come from moving each of the 52 atoms of the primitive cell by ±0.02 Å along three axes, in a supercell of 416 atoms whose shortest repeat is 18.5 Å. On a mesh of 12×6×4 wave vectors, which avoids Γ, the frequencies reach 24.83 THz and average 9.13 THz. As interpolated, the lowest is imaginary, at 0.13i THz, and the 0.00% of the modes that are imaginary or under 0.1 THz are left out of every sum.



The mesh's modes are spread as follows, per atom of the crystal. Each mode is divided among the elements by their shares of its kinetic energy.

| Frequency (THz) | All | F | V | Co |
| --- | --- | --- | --- | --- |
| 0.00 to 0.83 | 0.0124 | 0.0069 | 0.0014 | 0.0041 |
| 0.83 to 1.66 | 0.0836 | 0.0534 | 0.0158 | 0.0144 |
| 1.66 to 2.48 | 0.1319 | 0.0943 | 0.0079 | 0.0297 |
| 2.48 to 3.31 | 0.1842 | 0.1383 | 0.0058 | 0.0401 |
| 3.31 to 4.14 | 0.1815 | 0.1344 | 0.0026 | 0.0445 |
| 4.14 to 4.97 | 0.1839 | 0.1404 | 0.0031 | 0.0404 |
| 4.97 to 5.79 | 0.2285 | 0.1780 | 0.0036 | 0.0468 |
| 5.79 to 6.62 | 0.2127 | 0.1669 | 0.0028 | 0.0430 |
| 6.62 to 7.45 | 0.1794 | 0.1465 | 0.0020 | 0.0309 |
| 7.45 to 8.28 | 0.1408 | 0.1146 | 0.0038 | 0.0223 |
| 8.28 to 9.11 | 0.1412 | 0.1154 | 0.0058 | 0.0199 |
| 9.11 to 9.93 | 0.2412 | 0.2019 | 0.0144 | 0.0248 |
| 9.93 to 10.76 | 0.1433 | 0.1175 | 0.0022 | 0.0236 |
| 10.76 to 11.59 | 0.1067 | 0.0693 | 0.0026 | 0.0348 |
| 11.59 to 12.42 | 0.1020 | 0.0561 | 0.0006 | 0.0453 |
| 12.42 to 13.24 | 0.0950 | 0.0562 | 0.0003 | 0.0384 |
| 13.24 to 14.07 | 0.0852 | 0.0666 | 0.0003 | 0.0184 |
| 14.07 to 14.90 | 0.0824 | 0.0693 | 0.0002 | 0.0129 |
| 14.90 to 15.73 | 0.0811 | 0.0680 | 0.0002 | 0.0129 |
| 15.73 to 16.56 | 0.0246 | 0.0209 | 0.0000 | 0.0037 |
| 16.56 to 17.38 | 0.0272 | 0.0237 | 0.0000 | 0.0035 |
| 17.38 to 18.21 | 0.0552 | 0.0491 | 0.0000 | 0.0060 |
| 18.21 to 19.04 | 0.0613 | 0.0561 | 0.0000 | 0.0052 |
| 19.04 to 19.87 | 0.0224 | 0.0213 | 0.0000 | 0.0012 |
| 19.87 to 20.69 | 0.0043 | 0.0040 | 0.0003 | 0.0000 |
| 20.69 to 21.52 | 0.0342 | 0.0322 | 0.0018 | 0.0001 |
| 21.52 to 22.35 | 0.0374 | 0.0283 | 0.0004 | 0.0087 |
| 22.35 to 23.18 | 0.0208 | 0.0152 | 0.0053 | 0.0004 |
| 23.18 to 24.01 | 0.0625 | 0.0431 | 0.0189 | 0.0005 |
| 24.01 to 24.83 | 0.0331 | 0.0197 | 0.0132 | 0.0003 |

#### Heat capacity and entropy

With x = hν/kT, a mode adds k·x²eˣ/(eˣ − 1)² to the heat capacity, k[x/(eˣ − 1) − ln(1 − e⁻ˣ)] to the entropy, and hν/2 + kT ln(1 − e⁻ˣ) to the free energy. These are averaged over the mesh, and given per atom. The mean square frequency is 115.31 THz², which corresponds to a Debye temperature of (h/k)·√(5⟨ν²⟩/3) = 665 K.

| T (K) | Free energy (meV) | Energy (meV) | Entropy (k) | Cv (k) | Cv (J/(g K)) |
| --- | --- | --- | --- | --- | --- |
| 0 | 56.61 | 56.61 | 0.0000 | 0.0000 | 0.0000 |
| 30 | 56.54 | 56.77 | 0.0864 | 0.1938 | 0.0577 |
| 40 | 56.44 | 56.99 | 0.1600 | 0.3265 | 0.0973 |
| 50 | 56.26 | 57.33 | 0.2482 | 0.4704 | 0.1401 |
| 75 | 55.46 | 58.74 | 0.5083 | 0.8354 | 0.2489 |
| 100 | 54.06 | 60.91 | 0.7954 | 1.1685 | 0.3481 |
| 125 | 52.03 | 63.74 | 1.0876 | 1.4526 | 0.4328 |
| 150 | 49.37 | 67.13 | 1.3740 | 1.6887 | 0.5031 |
| 200 | 42.28 | 75.22 | 1.9116 | 2.0426 | 0.6086 |
| 250 | 32.98 | 84.57 | 2.3949 | 2.2831 | 0.6802 |
| 300 | 21.71 | 94.79 | 2.8267 | 2.4494 | 0.7298 |
| 350 | 8.69 | 105.61 | 3.2137 | 2.5672 | 0.7649 |
| 400 | −5.93 | 116.87 | 3.5623 | 2.6526 | 0.7903 |
| 450 | −21.97 | 128.44 | 3.8786 | 2.7159 | 0.8092 |
| 500 | −39.31 | 140.25 | 4.1673 | 2.7640 | 0.8235 |
| 600 | −77.48 | 164.37 | 4.6776 | 2.8303 | 0.8433 |
| 700 | −119.72 | 188.96 | 5.1173 | 2.8726 | 0.8559 |
| 800 | −165.52 | 213.84 | 5.5029 | 2.9010 | 0.8643 |
| 900 | −214.44 | 238.93 | 5.8458 | 2.9210 | 0.8703 |
| 1000 | −266.17 | 264.17 | 6.1543 | 2.9355 | 0.8746 |

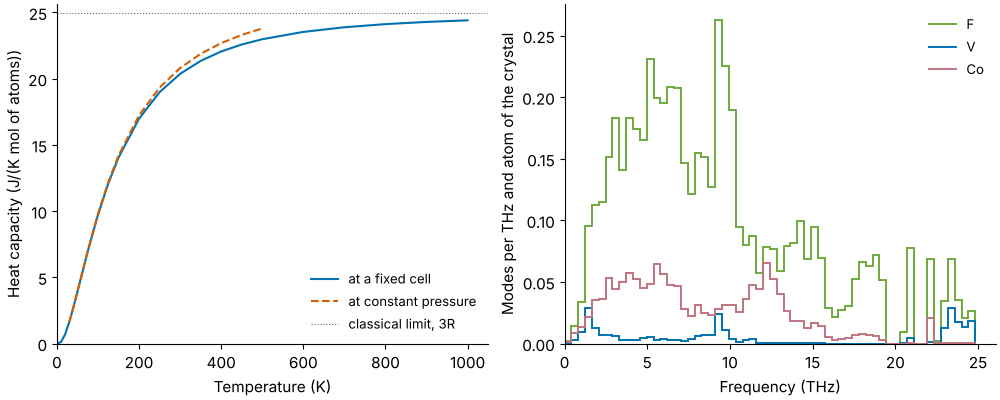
The lattice's heat capacity in S10 (left), and the density of the phonons from which it comes, divided among the elements by their shares of each mode's kinetic energy (right). The curve at constant pressure ends before the strain from warming passes 1.7% in the mean or 3% in one direction.

#### Stiffness

The cell was strained by ±0.6% in each of the six Voigt directions, with shears as engineering strains, and its atoms were relaxed each time. x, y and z are the Cartesian axes in which the conventional cell's unit vectors are a = (1.000, 0.000, 0.007), b = (0.000, 1.000, 0.000), c = (0.166, 0.175, 0.970). Stresses are in GPa, and positive in tension.

| Strain | xx | yy | zz | yz | xz | xy | Energy (meV/atom) | Largest shift (Å) |
| --- | --- | --- | --- | --- | --- | --- | --- | --- |
| +xx | 0.348 | 0.148 | 0.029 | −0.004 | −0.012 | 0.001 | 0.089 | 0.050 |
| −xx | −0.395 | −0.169 | −0.030 | 0.003 | 0.010 | −0.001 | 0.098 | 0.036 |
| +yy | 0.152 | 0.311 | 0.021 | −0.002 | −0.013 | 0.001 | 0.080 | 0.028 |
| −yy | −0.167 | −0.326 | −0.023 | 0.001 | 0.013 | −0.001 | 0.082 | 0.027 |
| +zz | 0.026 | 0.020 | 0.143 | 0.007 | −0.006 | 0.004 | 0.039 | 0.035 |
| −zz | −0.033 | −0.025 | −0.174 | −0.010 | 0.009 | −0.005 | 0.044 | 0.036 |
| +yz | −0.005 | −0.002 | 0.007 | 0.061 | 0.004 | 0.001 | 0.017 | 0.021 |
| −yz | 0.002 | 0.001 | −0.010 | −0.061 | −0.003 | −0.001 | 0.017 | 0.021 |
| +xz | −0.011 | −0.013 | −0.010 | 0.003 | 0.027 | −0.002 | 0.008 | 0.038 |
| −xz | 0.011 | 0.014 | 0.006 | −0.003 | −0.030 | 0.002 | 0.009 | 0.037 |
| +xy | 0.000 | 0.001 | 0.005 | 0.001 | −0.002 | 0.338 | 0.086 | 0.014 |
| −xy | −0.003 | −0.001 | −0.004 | −0.001 | 0.002 | −0.338 | 0.086 | 0.014 |

Each column of the stiffness is the difference between two such stresses over 0.012. So C₁₁ = (0.348 − (−0.395))/0.012 = 61.9 GPa. Making the matrix symmetric and giving it the relaxed structure's symmetry changes no entry by more than 0.1 GPa.

| C (GPa) | xx | yy | zz | yz | xz | xy |
| --- | --- | --- | --- | --- | --- | --- |
| xx | 61.9 | 26.5 | 4.9 | −0.6 | −1.8 | 0.2 |
| yy | 26.5 | 53.1 | 3.7 | −0.2 | −2.2 | 0.2 |
| zz | 4.9 | 3.7 | 26.5 | 1.4 | −1.3 | 0.8 |
| yz | −0.6 | −0.2 | 1.4 | 10.2 | 0.5 | 0.2 |
| xz | −1.8 | −2.2 | −1.3 | 0.5 | 4.7 | −0.3 |
| xy | 0.2 | 0.2 | 0.8 | 0.2 | −0.3 | 56.4 |

Its least eigenvalue is 4.5 GPa, so it resists every strain. Its inverse is the compliance S, and one over the sum of S's upper left nine entries is the static bulk modulus under even pressure, 17.5 GPa.

#### Grüneisen parameters

The force constants were calculated again in each of the twelve strained cells. A mode with eigenvector e and angular frequency ω then has γᵢ = −⟨e|∂D/∂εᵢ|e⟩/(2ω²) = −∂ln ω/∂εᵢ, where D is the dynamical matrix, and its volume parameter is the mean of γ along x, y and z. The optical modes at Γ are these. Modes within 0.005 THz share their mean. No separate long-range electric term is added to the phonons, so the splitting of longitudinal from transverse optical modes is missing at Γ and rough near it.

| Mode | THz | Mostly | γ xx | γ yy | γ zz | γ volume |
| --- | --- | --- | --- | --- | --- | --- |
| 4 | 1.15 | F 59% | 2.70 | 0.94 | 0.31 | 1.32 |
| 5 | 1.33 | F 55% | 1.81 | 1.86 | 3.27 | 2.31 |
| 6 | 1.47 | F 66% | 1.44 | 1.92 | 2.53 | 1.96 |
| 7 | 1.51 | F 71% | 2.97 | 3.33 | 3.94 | 3.41 |
| 8 | 1.73 | F 59% | 1.33 | 0.25 | 0.10 | 0.56 |
| 9 | 1.75 | F 65% | 1.23 | 1.60 | 1.39 | 1.41 |
| 10 | 1.92 | F 72% | 1.55 | 1.55 | 0.62 | 1.24 |
| 11 | 1.98 | F 73% | 10.79 | 3.05 | 0.15 | 4.66 |
| 12 | 2.13 | F 95% | 3.36 | 2.46 | 1.80 | 2.54 |
| 13 | 2.28 | F 81% | 1.60 | 2.65 | 1.67 | 1.97 |
| 14 | 2.51 | F 81% | 3.69 | 0.23 | −0.02 | 1.30 |
| 15 | 2.61 | F 71% | 3.45 | 1.78 | −0.71 | 1.51 |
| 16 | 2.71 | F 61% | 3.33 | 1.55 | 1.29 | 2.06 |
| 17 | 2.79 | F 82% | 2.98 | 2.24 | 1.50 | 2.24 |
| 18 | 2.81 | F 84% | 1.38 | 1.22 | 2.22 | 1.61 |
| 19 | 2.94 | F 69% | 1.68 | 1.48 | 1.69 | 1.62 |
| 20 | 3.10 | F 87% | 2.65 | 1.95 | 2.16 | 2.25 |
| 21 | 3.24 | F 88% | 1.49 | 1.30 | 2.61 | 1.80 |
| 22 | 3.29 | F 82% | 2.97 | 1.59 | 2.83 | 2.46 |
| 23 | 3.50 | F 82% | 2.31 | 1.01 | 0.23 | 1.18 |
| 24 | 3.53 | F 78% | 2.02 | 1.43 | 0.42 | 1.29 |
| 25 | 3.56 | F 75% | 1.58 | 1.73 | 0.51 | 1.27 |
| 26 | 3.60 | F 80% | 1.97 | 1.71 | 0.73 | 1.47 |
| 27 | 3.65 | F 71% | 0.16 | 1.08 | 0.61 | 0.61 |
| 28 | 3.75 | F 87% | 2.90 | 2.13 | 0.12 | 1.72 |
| 29 | 3.88 | F 80% | 3.19 | 1.73 | 0.09 | 1.67 |
| 30 | 3.91 | F 76% | 3.07 | 1.16 | 0.40 | 1.55 |
| 31 | 4.08 | F 73% | 1.44 | 1.60 | 0.29 | 1.11 |
| 32 | 4.12 | F 73% | 1.51 | 0.01 | 0.56 | 0.69 |
| 33 | 4.17 | F 60% | 0.25 | −0.08 | 0.54 | 0.23 |
| 34 | 4.33 | F 81% | 1.63 | 1.40 | 0.52 | 1.18 |
| 35 | 4.35 | F 86% | 2.68 | 1.20 | 0.34 | 1.41 |
| 36 | 4.39 | F 85% | 1.96 | 0.80 | 0.95 | 1.24 |
| 37 | 4.47 | F 81% | 1.26 | 0.72 | 0.15 | 0.71 |
| 38 | 4.62 | F 72% | 0.12 | 1.03 | 0.53 | 0.56 |
| 39 | 4.70 | F 78% | 1.32 | −0.25 | 0.25 | 0.44 |
| 40 | 4.91 | F 83% | 1.08 | 1.36 | 0.24 | 0.90 |
| 41 | 5.02 | F 87% | 0.54 | 1.54 | 0.09 | 0.72 |
| 42 | 5.05 | F 88% | 0.81 | 1.20 | 0.29 | 0.77 |
| 43 | 5.09 | F 92% | 1.46 | 1.31 | 0.26 | 1.01 |
| 44 | 5.17 | F 83% | 0.96 | 0.81 | 0.42 | 0.73 |
| 45 | 5.20 | F 76% | 0.98 | 0.56 | 0.23 | 0.59 |
| 46 | 5.29 | F 82% | 1.32 | 0.72 | 0.17 | 0.74 |
| 47 | 5.34 | F 85% | 2.03 | 1.09 | 0.32 | 1.15 |
| 48 | 5.49 | F 73% | 0.07 | 1.03 | 0.04 | 0.38 |
| 49 | 5.60 | F 80% | 0.33 | 0.26 | 0.16 | 0.25 |
| 50 | 5.63 | F 55% | 0.70 | 0.06 | 0.31 | 0.36 |
| 51 | 5.67 | F 75% | 0.53 | 0.30 | 0.27 | 0.37 |
| 52 | 5.72 | F 68% | 1.75 | −0.19 | 0.19 | 0.58 |
| 53 | 5.86 | F 82% | −0.02 | 0.36 | 0.39 | 0.25 |
| 54 | 6.03 | F 82% | −0.22 | 0.67 | 0.17 | 0.21 |
| 55 | 6.11 | F 78% | 0.24 | 0.40 | 0.24 | 0.29 |
| 56 | 6.13 | F 78% | 0.44 | 0.41 | 0.37 | 0.40 |
| 57 | 6.17 | F 78% | −0.10 | 0.48 | 0.22 | 0.20 |
| 58 | 6.20 | F 79% | 0.10 | 0.44 | 0.28 | 0.27 |
| 59 | 6.28 | F 71% | 0.41 | 0.40 | 0.19 | 0.33 |
| 60 | 6.32 | F 77% | 0.96 | 0.76 | −0.06 | 0.56 |
| 61 | 6.38 | F 87% | 1.14 | 1.41 | 0.18 | 0.91 |
| 62 | 6.54 | F 70% | 0.00 | 0.71 | 0.12 | 0.28 |
| 63 | 6.56 | F 77% | 0.71 | 0.82 | 0.36 | 0.63 |
| 64 | 6.64 | F 67% | −0.03 | 0.88 | 0.02 | 0.29 |
| 65 | 6.78 | F 68% | 1.05 | 0.43 | 0.28 | 0.59 |
| 66 | 6.87 | F 83% | 0.80 | 0.46 | 0.14 | 0.47 |
| 67 | 6.88 | F 83% | 0.73 | 0.34 | 0.33 | 0.47 |
| 68 | 7.00 | F 79% | −0.01 | 0.70 | 0.20 | 0.29 |
| 69 | 7.06 | F 84% | 0.51 | 0.59 | 0.27 | 0.46 |
| 70 | 7.08 | F 86% | 1.06 | 0.82 | 0.40 | 0.76 |
| 71 | 7.17 | F 83% | 0.88 | 1.01 | 0.07 | 0.65 |
| 72 | 7.43 | F 79% | 2.48 | −0.04 | 0.21 | 0.89 |
| 73 | 7.52 | F 79% | 0.97 | 1.04 | 0.06 | 0.69 |
| 74 | 7.59 | F 83% | 1.27 | 0.27 | 0.31 | 0.62 |
| 75 | 7.72 | F 86% | 0.88 | 1.04 | 0.25 | 0.72 |
| 76 | 7.77 | F 78% | 0.71 | 0.42 | 0.20 | 0.44 |
| 77 | 7.92 | F 72% | 0.57 | 0.55 | 0.24 | 0.45 |
| 78 | 7.95 | F 84% | 2.21 | 0.56 | 0.20 | 0.99 |
| 79 | 8.07 | F 72% | −0.10 | 0.68 | 0.11 | 0.23 |
| 80 | 8.35 | F 82% | 0.71 | 0.48 | 0.16 | 0.45 |
| 81 | 8.38 | F 87% | 0.96 | 0.34 | 0.10 | 0.47 |
| 82 | 8.43 | F 91% | 1.17 | 0.48 | 0.17 | 0.60 |
| 83 | 8.51 | F 90% | 1.79 | −0.11 | 0.95 | 0.88 |
| 84 | 8.59 | F 85% | 0.83 | 0.41 | 0.16 | 0.47 |
| 85 | 8.66 | F 66% | 0.28 | 0.68 | 0.11 | 0.36 |
| 86 | 8.74 | F 73% | 0.35 | 0.50 | 0.04 | 0.29 |
| 87 | 9.03 | F 83% | 0.39 | 0.43 | 0.24 | 0.35 |
| 88 | 9.05 | F 73% | 0.53 | 0.55 | 0.14 | 0.40 |
| 89 | 9.28 | F 76% | 0.30 | 0.29 | 0.12 | 0.24 |
| 90 | 9.30 | F 80% | 0.53 | 0.39 | 0.13 | 0.35 |
| 91 | 9.33 | F 85% | 0.40 | 0.38 | 0.07 | 0.28 |
| 92 | 9.38 | F 88% | 0.31 | 0.40 | 0.16 | 0.29 |
| 93 | 9.45 | F 80% | 0.44 | 0.28 | 0.20 | 0.31 |
| 94 | 9.49 | F 88% | 0.21 | 0.43 | 0.14 | 0.26 |
| 95 | 9.54 | F 87% | 1.29 | 0.89 | 0.11 | 0.76 |
| 96 | 9.58 | F 78% | 0.84 | 0.55 | 0.18 | 0.52 |
| 97 | 9.62 | F 84% | 0.77 | 0.46 | 0.13 | 0.45 |
| 98 | 9.64 | F 88% | 0.51 | 0.33 | 0.19 | 0.34 |
| 99 | 9.69 | F 76% | 1.62 | 0.92 | 0.02 | 0.85 |
| 100 | 9.91 | F 71% | 1.04 | 0.98 | 0.10 | 0.71 |
| 101 | 9.93 | F 87% | 1.26 | 0.87 | 0.15 | 0.76 |
| 102 | 10.02 | F 75% | 0.43 | 0.70 | 0.20 | 0.44 |
| 103 | 10.04 | F 84% | 0.26 | 0.52 | 0.25 | 0.34 |
| 104 | 10.13 | F 82% | 0.37 | 0.63 | 0.23 | 0.41 |
| 105 | 10.15 | F 84% | 0.81 | 0.75 | 0.11 | 0.56 |
| 106 | 10.33 | F 90% | 0.58 | 0.46 | 0.22 | 0.42 |
| 107 | 10.55 | F 76% | 0.93 | 0.90 | 0.19 | 0.67 |
| 108 | 10.62 | F 73% | 1.49 | 0.84 | 0.15 | 0.83 |
| 109 | 10.74 | F 69% | 1.18 | 0.45 | 0.26 | 0.63 |
| 110 | 10.84 | F 79% | 1.17 | 0.82 | 0.28 | 0.76 |
| 111 | 10.99 | F 66% | 0.70 | 0.81 | 0.26 | 0.59 |
| 112 | 11.16 | F 67% | 0.18 | 0.79 | 0.33 | 0.44 |
| 113 | 11.32 | F 68% | 0.77 | 0.58 | 0.13 | 0.49 |
| 114 | 11.43 | F 56% | 0.70 | 0.58 | 0.33 | 0.54 |
| 115 | 11.50 | F 69% | 0.73 | 0.66 | 0.23 | 0.54 |
| 116 | 12.13 | Co 64% | 0.87 | 1.59 | −0.02 | 0.81 |
| 117 | 12.16 | F 54% | 1.15 | 0.71 | 0.22 | 0.70 |
| 118 | 12.22 | Co 54% | 1.39 | 0.61 | 0.16 | 0.72 |
| 119 | 12.38 | Co 64% | 1.03 | 1.43 | −0.03 | 0.81 |
| 120 | 12.55 | F 80% | −0.16 | 0.50 | 0.37 | 0.24 |
| 121 | 12.70 | F 71% | 0.88 | 0.94 | 0.29 | 0.71 |
| 122 | 12.78 | F 57% | −0.31 | 0.19 | 0.34 | 0.07 |
| 123 | 12.83 | F 71% | 0.34 | 1.02 | 0.30 | 0.55 |
| 124 | 13.29 | Co 51% | 0.68 | 0.71 | 0.14 | 0.51 |
| 125 | 13.54 | F 81% | 0.42 | 0.36 | 0.20 | 0.33 |
| 126 | 13.57 | F 84% | 0.16 | 0.42 | 0.36 | 0.32 |
| 127 | 13.81 | F 83% | 0.04 | 0.42 | 0.17 | 0.21 |
| 128 | 13.87 | F 85% | −0.04 | 0.38 | 0.38 | 0.24 |
| 129 | 14.00 | F 78% | −0.60 | 1.04 | 0.04 | 0.16 |
| 130 | 14.26 | F 85% | −0.05 | 0.36 | 0.43 | 0.24 |
| 131 | 14.44 | F 83% | −0.08 | 0.49 | 0.20 | 0.20 |
| 132 | 14.97 | F 86% | 0.38 | −0.19 | 0.37 | 0.19 |
| 133 | 15.33 | F 86% | 0.40 | 0.61 | 0.00 | 0.34 |
| 134 | 15.40 | F 88% | 0.91 | 0.53 | 0.06 | 0.50 |
| 135 | 15.58 | F 84% | 0.88 | 0.57 | −0.01 | 0.48 |
| 136 | 15.62 | F 85% | 0.36 | −0.02 | 0.12 | 0.15 |
| 137 | 15.64 | F 82% | 0.22 | 1.01 | −0.14 | 0.36 |
| 138 | 16.00 | F 89% | 0.00 | −0.01 | 0.18 | 0.06 |
| 139 | 17.03 | F 82% | 0.08 | 0.05 | 0.20 | 0.11 |
| 140 | 17.11 | F 89% | 0.13 | 0.22 | 0.20 | 0.19 |
| 141 | 18.17 | F 88% | 0.47 | 0.33 | 0.05 | 0.29 |
| 142 | 18.66 | F 88% | 0.18 | 0.13 | 0.01 | 0.10 |
| 143 | 18.67 | F 96% | −0.02 | 0.05 | 0.00 | 0.01 |
| 144 | 18.93 | F 90% | 0.25 | 0.10 | 0.00 | 0.12 |
| 145 | 18.99 | F 91% | 0.34 | 0.15 | −0.03 | 0.15 |
| 146 | 19.42 | F 98% | 0.02 | 0.12 | −0.02 | 0.04 |
| 147 | 20.80 | F 95% | 0.02 | 0.01 | −0.01 | 0.01 |
| 148 | 20.90 | F 95% | 0.06 | 0.02 | 0.12 | 0.07 |
| 149 | 22.07 | F 76% | 0.10 | 0.07 | 0.15 | 0.10 |
| 150 | 22.41 | F 75% | 0.12 | 0.06 | 0.20 | 0.13 |
| 151 | 22.85 | F 67% | −0.03 | −0.08 | 0.07 | −0.01 |
| 152 | 23.13 | F 66% | −0.01 | −0.03 | 0.06 | 0.00 |
| 153 | 23.31 | F 71% | 0.01 | −0.01 | 0.05 | 0.02 |
| 154 | 23.51 | F 66% | 0.02 | 0.01 | 0.08 | 0.04 |
| 155 | 23.79 | F 73% | 0.12 | 0.05 | 0.11 | 0.09 |
| 156 | 24.84 | F 56% | 0.09 | 0.07 | 0.01 | 0.06 |

Over the whole mesh, with the branches numbered by frequency at each wave vector:

| Branch | Range (THz) | Mean γ | Its standard deviation | Heat capacity at 300 K (k) | Mostly |
| --- | --- | --- | --- | --- | --- |
| 1 | 0.13i to 1.38 | 3.95 | 1.91 | 0.991 | F 59% |
| 2 | 0.29 to 1.50 | 2.64 | 0.83 | 0.997 | F 63% |
| 3 | 0.54 to 1.55 | 2.69 | 0.71 | 0.996 | F 64% |
| 4 | 1.09 to 1.70 | 2.40 | 0.59 | 0.995 | F 66% |
| 5 | 1.16 to 1.95 | 1.81 | 0.51 | 0.994 | F 65% |
| 6 | 1.39 to 2.03 | 1.81 | 0.49 | 0.993 | F 67% |
| 7 | 1.48 to 2.10 | 1.99 | 0.42 | 0.993 | F 71% |
| 8 | 1.73 to 2.18 | 1.71 | 0.28 | 0.992 | F 68% |
| 9 | 1.77 to 2.35 | 1.68 | 0.46 | 0.991 | F 69% |
| 10 | 1.93 to 2.39 | 1.80 | 0.54 | 0.990 | F 71% |
| 11 | 2.00 to 2.54 | 1.87 | 0.99 | 0.989 | F 77% |
| 12 | 2.08 to 2.62 | 1.69 | 0.55 | 0.987 | F 72% |
| 13 | 2.23 to 2.70 | 1.57 | 0.44 | 0.987 | F 72% |
| 14 | 2.46 to 2.79 | 1.54 | 0.27 | 0.985 | F 73% |
| 15 | 2.52 to 3.00 | 1.56 | 0.27 | 0.984 | F 73% |
| 16 | 2.59 to 3.05 | 1.47 | 0.30 | 0.983 | F 71% |
| 17 | 2.71 to 3.10 | 1.51 | 0.32 | 0.982 | F 74% |
| 18 | 2.80 to 3.15 | 1.59 | 0.25 | 0.982 | F 76% |
| 19 | 2.88 to 3.19 | 1.58 | 0.26 | 0.980 | F 78% |
| 20 | 2.93 to 3.28 | 1.67 | 0.27 | 0.979 | F 81% |
| 21 | 3.02 to 3.42 | 1.72 | 0.36 | 0.978 | F 79% |
| 22 | 3.15 to 3.52 | 1.49 | 0.34 | 0.977 | F 76% |
| 23 | 3.24 to 3.60 | 1.31 | 0.37 | 0.975 | F 71% |
| 24 | 3.35 to 3.68 | 1.31 | 0.27 | 0.974 | F 71% |
| 25 | 3.44 to 3.79 | 1.15 | 0.28 | 0.972 | F 71% |
| 26 | 3.49 to 3.90 | 1.24 | 0.28 | 0.971 | F 75% |
| 27 | 3.56 to 3.93 | 1.45 | 0.39 | 0.970 | F 75% |
| 28 | 3.61 to 4.05 | 1.40 | 0.27 | 0.969 | F 76% |
| 29 | 3.76 to 4.11 | 1.30 | 0.29 | 0.967 | F 78% |
| 30 | 3.83 to 4.22 | 1.01 | 0.26 | 0.966 | F 76% |
| 31 | 3.94 to 4.28 | 1.04 | 0.24 | 0.965 | F 72% |
| 32 | 4.03 to 4.33 | 0.87 | 0.20 | 0.964 | F 72% |
| 33 | 4.07 to 4.39 | 0.79 | 0.31 | 0.962 | F 75% |
| 34 | 4.22 to 4.43 | 1.02 | 0.18 | 0.961 | F 77% |
| 35 | 4.28 to 4.60 | 0.82 | 0.22 | 0.959 | F 78% |
| 36 | 4.40 to 4.62 | 0.92 | 0.31 | 0.957 | F 78% |
| 37 | 4.47 to 4.74 | 0.83 | 0.25 | 0.956 | F 77% |
| 38 | 4.57 to 4.76 | 0.78 | 0.16 | 0.955 | F 78% |
| 39 | 4.69 to 4.82 | 0.62 | 0.21 | 0.953 | F 77% |
| 40 | 4.75 to 4.91 | 0.77 | 0.23 | 0.951 | F 78% |
| 41 | 4.88 to 5.02 | 0.71 | 0.18 | 0.949 | F 80% |
| 42 | 4.98 to 5.08 | 0.69 | 0.14 | 0.947 | F 81% |
| 43 | 5.05 to 5.15 | 0.68 | 0.13 | 0.946 | F 81% |
| 44 | 5.11 to 5.22 | 0.68 | 0.15 | 0.945 | F 82% |
| 45 | 5.14 to 5.29 | 0.71 | 0.15 | 0.944 | F 81% |
| 46 | 5.23 to 5.36 | 0.66 | 0.16 | 0.942 | F 82% |
| 47 | 5.30 to 5.44 | 0.64 | 0.12 | 0.941 | F 81% |
| 48 | 5.34 to 5.51 | 0.51 | 0.15 | 0.939 | F 76% |
| 49 | 5.45 to 5.58 | 0.48 | 0.13 | 0.938 | F 76% |
| 50 | 5.50 to 5.73 | 0.41 | 0.10 | 0.936 | F 72% |
| 51 | 5.59 to 5.79 | 0.37 | 0.13 | 0.934 | F 73% |
| 52 | 5.65 to 5.83 | 0.38 | 0.11 | 0.933 | F 74% |
| 53 | 5.74 to 5.96 | 0.32 | 0.11 | 0.931 | F 73% |
| 54 | 5.77 to 6.03 | 0.37 | 0.14 | 0.929 | F 74% |
| 55 | 5.86 to 6.11 | 0.38 | 0.15 | 0.928 | F 75% |
| 56 | 5.94 to 6.15 | 0.46 | 0.18 | 0.926 | F 77% |
| 57 | 6.05 to 6.20 | 0.47 | 0.22 | 0.924 | F 78% |
| 58 | 6.09 to 6.26 | 0.46 | 0.14 | 0.922 | F 79% |
| 59 | 6.16 to 6.36 | 0.45 | 0.14 | 0.920 | F 80% |
| 60 | 6.25 to 6.39 | 0.52 | 0.16 | 0.919 | F 81% |
| 61 | 6.32 to 6.48 | 0.63 | 0.23 | 0.917 | F 80% |
| 62 | 6.40 to 6.57 | 0.49 | 0.13 | 0.915 | F 80% |
| 63 | 6.49 to 6.63 | 0.61 | 0.17 | 0.913 | F 80% |
| 64 | 6.54 to 6.76 | 0.58 | 0.19 | 0.911 | F 80% |
| 65 | 6.63 to 6.82 | 0.54 | 0.14 | 0.909 | F 79% |
| 66 | 6.69 to 6.89 | 0.61 | 0.18 | 0.907 | F 81% |
| 67 | 6.77 to 6.92 | 0.62 | 0.14 | 0.906 | F 81% |
| 68 | 6.79 to 6.99 | 0.56 | 0.10 | 0.904 | F 81% |
| 69 | 6.92 to 7.06 | 0.45 | 0.12 | 0.901 | F 82% |
| 70 | 6.94 to 7.15 | 0.48 | 0.09 | 0.900 | F 81% |
| 71 | 7.08 to 7.33 | 0.75 | 0.16 | 0.896 | F 83% |
| 72 | 7.15 to 7.47 | 0.71 | 0.18 | 0.894 | F 84% |
| 73 | 7.31 to 7.53 | 0.60 | 0.11 | 0.890 | F 84% |
| 74 | 7.37 to 7.66 | 0.61 | 0.09 | 0.887 | F 83% |
| 75 | 7.54 to 7.78 | 0.57 | 0.09 | 0.884 | F 83% |
| 76 | 7.60 to 7.89 | 0.50 | 0.09 | 0.881 | F 82% |
| 77 | 7.85 to 8.03 | 0.50 | 0.10 | 0.875 | F 80% |
| 78 | 7.89 to 8.11 | 0.59 | 0.13 | 0.873 | F 81% |
| 79 | 8.00 to 8.25 | 0.50 | 0.10 | 0.870 | F 80% |
| 80 | 8.04 to 8.32 | 0.54 | 0.09 | 0.868 | F 80% |
| 81 | 8.24 to 8.40 | 0.56 | 0.06 | 0.865 | F 86% |
| 82 | 8.32 to 8.50 | 0.58 | 0.10 | 0.861 | F 84% |
| 83 | 8.48 to 8.62 | 0.52 | 0.17 | 0.857 | F 82% |
| 84 | 8.57 to 8.75 | 0.55 | 0.10 | 0.855 | F 81% |
| 85 | 8.65 to 8.86 | 0.58 | 0.09 | 0.852 | F 81% |
| 86 | 8.75 to 8.95 | 0.56 | 0.07 | 0.849 | F 80% |
| 87 | 8.90 to 9.21 | 0.50 | 0.12 | 0.843 | F 80% |
| 88 | 8.99 to 9.25 | 0.41 | 0.09 | 0.840 | F 82% |
| 89 | 9.14 to 9.31 | 0.39 | 0.10 | 0.837 | F 82% |
| 90 | 9.21 to 9.35 | 0.36 | 0.10 | 0.835 | F 84% |
| 91 | 9.29 to 9.39 | 0.29 | 0.08 | 0.833 | F 84% |
| 92 | 9.32 to 9.44 | 0.30 | 0.06 | 0.832 | F 84% |
| 93 | 9.37 to 9.49 | 0.32 | 0.06 | 0.830 | F 84% |
| 94 | 9.42 to 9.55 | 0.31 | 0.06 | 0.828 | F 84% |
| 95 | 9.48 to 9.64 | 0.36 | 0.10 | 0.826 | F 82% |
| 96 | 9.51 to 9.70 | 0.37 | 0.13 | 0.824 | F 83% |
| 97 | 9.60 to 9.76 | 0.39 | 0.11 | 0.822 | F 85% |
| 98 | 9.64 to 9.82 | 0.43 | 0.11 | 0.820 | F 85% |
| 99 | 9.70 to 9.94 | 0.44 | 0.07 | 0.817 | F 84% |
| 100 | 9.76 to 9.98 | 0.44 | 0.08 | 0.815 | F 84% |
| 101 | 9.90 to 10.13 | 0.42 | 0.12 | 0.812 | F 86% |
| 102 | 9.97 to 10.17 | 0.39 | 0.06 | 0.810 | F 85% |
| 103 | 10.00 to 10.26 | 0.45 | 0.11 | 0.807 | F 85% |
| 104 | 10.06 to 10.36 | 0.44 | 0.09 | 0.805 | F 84% |
| 105 | 10.16 to 10.46 | 0.49 | 0.08 | 0.801 | F 83% |
| 106 | 10.24 to 10.57 | 0.54 | 0.09 | 0.797 | F 81% |
| 107 | 10.41 to 10.83 | 0.49 | 0.09 | 0.790 | F 74% |
| 108 | 10.50 to 10.91 | 0.52 | 0.11 | 0.787 | F 70% |
| 109 | 10.75 to 11.30 | 0.59 | 0.14 | 0.780 | F 68% |
| 110 | 10.90 to 11.42 | 0.62 | 0.09 | 0.774 | F 65% |
| 111 | 11.01 to 11.61 | 0.61 | 0.11 | 0.769 | F 64% |
| 112 | 11.13 to 11.81 | 0.68 | 0.12 | 0.764 | F 63% |
| 113 | 11.23 to 11.92 | 0.71 | 0.11 | 0.759 | F 62% |
| 114 | 11.39 to 12.03 | 0.78 | 0.16 | 0.754 | F 58% |
| 115 | 11.61 to 12.19 | 0.76 | 0.18 | 0.746 | F 57% |
| 116 | 11.87 to 12.29 | 0.69 | 0.17 | 0.740 | F 54% |
| 117 | 12.07 to 12.51 | 0.70 | 0.14 | 0.734 | F 56% |
| 118 | 12.16 to 12.56 | 0.69 | 0.11 | 0.730 | F 53% |
| 119 | 12.25 to 12.67 | 0.64 | 0.11 | 0.726 | F 54% |
| 120 | 12.37 to 12.77 | 0.53 | 0.11 | 0.720 | F 61% |
| 121 | 12.53 to 12.93 | 0.57 | 0.11 | 0.715 | F 60% |
| 122 | 12.71 to 13.05 | 0.43 | 0.17 | 0.710 | F 59% |
| 123 | 12.82 to 13.26 | 0.45 | 0.19 | 0.705 | F 62% |
| 124 | 12.93 to 13.57 | 0.39 | 0.11 | 0.694 | F 66% |
| 125 | 13.25 to 13.68 | 0.23 | 0.07 | 0.688 | F 79% |
| 126 | 13.53 to 13.90 | 0.28 | 0.09 | 0.681 | F 79% |
| 127 | 13.79 to 14.05 | 0.23 | 0.08 | 0.673 | F 82% |
| 128 | 13.88 to 14.15 | 0.27 | 0.14 | 0.668 | F 83% |
| 129 | 14.05 to 14.40 | 0.27 | 0.08 | 0.660 | F 84% |
| 130 | 14.27 to 14.48 | 0.27 | 0.09 | 0.654 | F 84% |
| 131 | 14.45 to 14.96 | 0.33 | 0.07 | 0.645 | F 85% |
| 132 | 14.69 to 15.03 | 0.29 | 0.07 | 0.639 | F 84% |
| 133 | 14.83 to 15.20 | 0.22 | 0.07 | 0.631 | F 85% |
| 134 | 14.97 to 15.42 | 0.29 | 0.08 | 0.623 | F 84% |
| 135 | 15.15 to 15.52 | 0.29 | 0.08 | 0.620 | F 84% |
| 136 | 15.24 to 15.66 | 0.33 | 0.08 | 0.614 | F 82% |
| 137 | 15.66 to 16.27 | 0.15 | 0.03 | 0.595 | F 84% |
| 138 | 16.21 to 17.07 | 0.19 | 0.04 | 0.571 | F 87% |
| 139 | 16.62 to 17.70 | 0.22 | 0.05 | 0.549 | F 88% |
| 140 | 17.05 to 17.89 | 0.19 | 0.05 | 0.540 | F 88% |
| 141 | 17.62 to 18.14 | 0.21 | 0.07 | 0.526 | F 89% |
| 142 | 17.92 to 18.62 | 0.16 | 0.05 | 0.516 | F 89% |
| 143 | 18.23 to 18.69 | 0.08 | 0.04 | 0.506 | F 92% |
| 144 | 18.43 to 18.85 | 0.08 | 0.05 | 0.501 | F 92% |
| 145 | 18.61 to 19.24 | 0.09 | 0.03 | 0.491 | F 93% |
| 146 | 18.80 to 19.42 | 0.08 | 0.03 | 0.479 | F 94% |
| 147 | 20.67 to 20.80 | −0.01 | 0.01 | 0.429 | F 94% |
| 148 | 20.79 to 20.90 | 0.06 | 0.01 | 0.426 | F 94% |
| 149 | 22.07 to 22.13 | 0.10 | 0.01 | 0.387 | F 76% |
| 150 | 22.15 to 22.39 | 0.13 | 0.01 | 0.383 | F 75% |
| 151 | 22.87 to 23.11 | 0.00 | 0.01 | 0.359 | F 73% |
| 152 | 23.14 to 23.34 | 0.03 | 0.02 | 0.352 | F 71% |
| 153 | 23.31 to 23.62 | 0.03 | 0.01 | 0.347 | F 69% |
| 154 | 23.52 to 23.98 | 0.06 | 0.03 | 0.340 | F 66% |
| 155 | 23.78 to 24.43 | 0.06 | 0.03 | 0.327 | F 63% |
| 156 | 24.39 to 24.83 | 0.07 | 0.02 | 0.315 | F 59% |

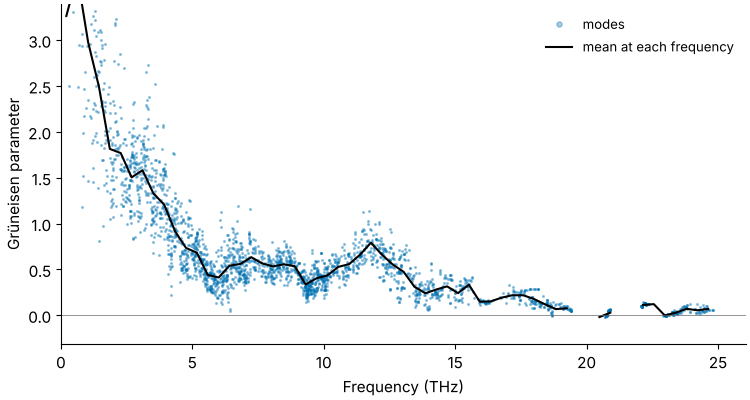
The volume Grüneisen parameters of 2,500 modes of S10 picked at random from the mesh, of which 14 lie outside the plot. A positive one softens as the crystal swells. Modes with a negative one hold 0.5% of the heat capacity at 300 K.

#### Expansion to first order

Warming at a fixed cell builds up a thermal pressure, positive in compression, whose slope with temperature is Σ c·γᵢ/V over the modes, where c is a mode's heat capacity. Letting the cell yield turns that into α = S·Σ c·γ/V. At 300 K, Cv = 2.4494 k per atom and V = 13.311 Å³ per atom, so Cv/V = 2.5406 MPa/K.

| Direction | γ, weighted by heat capacity | Thermal pressure's slope (MPa/K) | α (10⁻⁶/K) |
| --- | --- | --- | --- |
| xx | 1.073 | 2.727 | 33.17 |
| yy | 0.818 | 2.079 | 21.90 |
| zz | 0.461 | 1.170 | 36.50 |
| yz | 0.067 | 0.170 | 11.75 |
| xz | 0.020 | 0.051 | 42.28 |
| xy | 0.004 | 0.011 | −0.30 |

The first three add up to a volume coefficient of 91.6×10⁻⁶/K, and the shears are engineering strains. The tensor's principal values are 11.9, 23.1, 56.6×10⁻⁶/K. Zero-point motion alone swells the static cell by 1.29% in volume. The heat capacity at constant pressure adds T·V·α·C·α, which is 0.0529 k per atom at 300 K.

| T (K) | γ = αBV/Cv | α along a (10⁻⁶/K) | along b | along c | α volume | Volume over the static one (%) | Cp (J/(K mol of atoms)) |
| --- | --- | --- | --- | --- | --- | --- | --- |
| 30 | 1.849 | 6.15 | 3.48 | 13.59 | 21.19 | 1.314 | 1.613 |
| 40 | 1.564 | 9.70 | 4.85 | 18.70 | 30.20 | 1.340 | 2.721 |
| 50 | 1.365 | 12.88 | 6.18 | 22.84 | 37.96 | 1.374 | 3.923 |
| 75 | 1.068 | 18.97 | 9.39 | 29.96 | 52.73 | 1.488 | 6.981 |
| 100 | 0.914 | 23.13 | 12.23 | 34.38 | 63.11 | 1.634 | 9.783 |
| 125 | 0.824 | 26.08 | 14.60 | 37.36 | 70.74 | 1.802 | 12.186 |
| 150 | 0.766 | 28.21 | 16.49 | 39.48 | 76.44 | 1.986 | 14.192 |
| 200 | 0.696 | 30.93 | 19.17 | 42.19 | 84.06 | 2.389 | 17.229 |
| 250 | 0.657 | 32.51 | 20.83 | 43.76 | 88.66 | 2.822 | 19.326 |
| 300 | 0.632 | 33.49 | 21.90 | 44.74 | 91.57 | 3.273 | 20.805 |
| 350 | 0.616 | 34.12 | 22.62 | 45.39 | 93.51 | 3.736 | 21.880 |
| 400 | 0.605 | 34.56 | 23.12 | 45.83 | 94.86 | 4.207 | 22.685 |
| 450 | 0.597 | 34.87 | 23.48 | 46.15 | 95.82 | 4.684 | 23.305 |
| 500 | 0.591 | 35.09 | 23.74 | 46.39 | 96.54 | 5.165 | 23.797 |

Under 30 K the mesh is too coarse for the few modes that count. By 600 K the strain from warming has passed 1.7% in the mean or 3% in one direction, and a theory of first order gives no value.

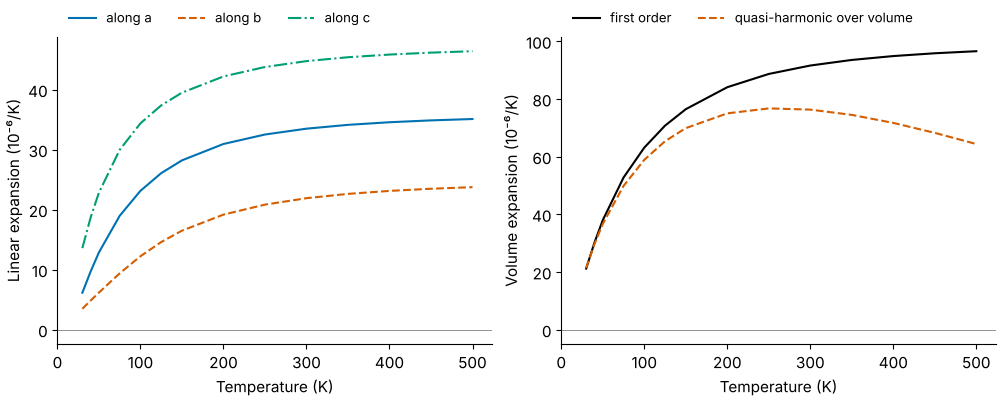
The coefficients of thermal expansion of S10, along the conventional cell's axes to first order (left) and of its volume (right). The first-order curves end before the strain from warming passes 1.7% in the mean or 3% in one direction. The quasi-harmonic curve ends where its least free energy leaves the volumes in the fit, or at 1,000 K.

#### The quasi-harmonic approximation over volume

At each of these volumes the cell's shape and the atoms were relaxed in the static potential, and the phonons were calculated again. Energies are in meV per atom, the static one being measured from the static minimum.

| Change (%) | Volume (Å³/atom) | Static energy | Static pressure (GPa) | Lowest mode (THz) | Mean (THz) | Phonons' free energy at 0 K | 300 K | 600 K | 900 K | In the fit |
| --- | --- | --- | --- | --- | --- | --- | --- | --- | --- | --- |
| −3.5 | 12.845 | 1.07 | 0.797 | 0.18 | 9.252 | 57.39 | 23.53 | −74.11 | −209.48 | yes |
| −2.0 | 13.045 | 0.33 | 0.412 | 0.10 | 9.193 | 57.03 | 22.72 | −75.59 | −211.65 | yes |
| −1.0 | 13.178 | 0.08 | 0.191 | 0.08i | 9.158 | 56.81 | 22.21 | −76.55 | −213.08 | yes |
| 0.0 | 13.311 | 0.00 | 0.000 | 0.14i | 9.125 | 56.61 | 21.71 | −77.48 | −214.44 | yes |
| 1.0 | 13.444 | 0.07 | −0.160 | 0.18i | 9.097 | 56.43 | 21.25 | −78.36 | −215.75 | yes |
| 2.0 | 13.577 | 0.26 | −0.286 | 0.22i | 9.073 | 56.28 | 20.83 | −79.14 | −216.91 | yes |
| 3.5 | 13.777 | 0.70 | −0.412 | 0.25i | 9.047 | 56.12 | 20.37 | −80.01 | −218.20 | yes |
| 5.0 | 13.976 | 1.26 | −0.473 | 0.27i | 9.032 | 56.03 | 20.05 | −80.62 | −219.09 | yes |
| 7.0 | 14.243 | 1.99 | −0.335 | 0.21i | 9.057 | 56.19 | 20.42 | −79.92 | −218.06 | no |
| 9.5 | 14.575 | 2.34 | −0.258 | 0.39i | 9.071 | 56.27 | 20.61 | −79.56 | −217.53 | no |

Modes that are imaginary or under 0.1 THz are left out of the sums, and take their entropy with them. So the fit uses the longest run of volumes round the static one in which a real lowest mode keeps a third of its frequency, the share that is left out changes by under 0.05%, the cell relaxed, and the results lie on smooth curves.

The static energy is fitted by a third-order Birch–Murnaghan curve, which gives the calculated pressures within 0.03 GPa, and the phonons' free energy by a parabola, which misses it at 300 K by at most 0.047 meV per atom. Their sum F is least at the equilibrium volume. There B = V·∂²F/∂V², α = (∂s/∂V)/B with s the entropy, and Cp = Cv + T·V·B·α².

| T (K) | Volume (Å³/atom) | B (GPa) | α volume (10⁻⁶/K) | The same to first order | Cp (J/(K mol of atoms)) |
| --- | --- | --- | --- | --- | --- |
| 0 | 13.4681 | 16.6 | 0.0 | 0.0 | 0.000 |
| 50 | 13.4795 | 16.3 | 36.7 | 38.0 | 3.978 |
| 75 | 13.4942 | 16.1 | 49.8 | 52.7 | 7.034 |
| 100 | 13.5126 | 15.8 | 58.9 | 63.1 | 9.825 |
| 125 | 13.5338 | 15.6 | 65.3 | 70.7 | 12.212 |
| 150 | 13.5567 | 15.4 | 69.9 | 76.4 | 14.197 |
| 200 | 13.6059 | 14.9 | 75.0 | 84.1 | 17.178 |
| 250 | 13.6579 | 14.5 | 76.7 | 88.7 | 19.209 |
| 300 | 13.7103 | 14.3 | 76.3 | 91.6 | 20.614 |
| 350 | 13.7620 | 14.0 | 74.5 | 93.5 | 21.607 |
| 400 | 13.8127 | 13.9 | 71.7 | 94.9 | 22.323 |
| 450 | 13.8610 | 13.9 | 68.2 | 95.8 | 22.849 |
| 500 | 13.9071 | 13.9 | 64.4 | 96.5 | 23.243 |

By 600 K the least free energy has left the volumes in the fit, and no value is given.

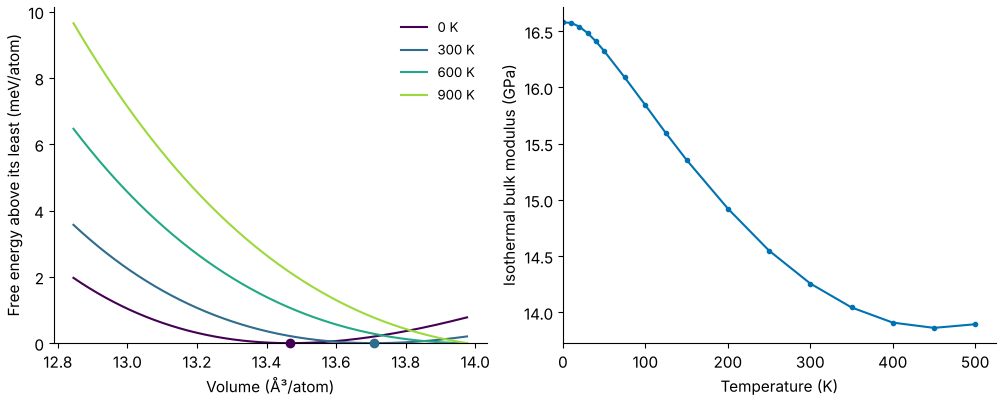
The fitted quasi-harmonic free energy of S10 against volume, each curve measured from its own lowest value, with a dot on each minimum that lies inside the range (left). The bulk modulus is the curvature at the minimum (right).

#### Error bars

The first-order calculation was repeated with a supercell of 208 atoms, a mesh of 8×4×4 and strains of ±1.0%. Its lowest mode is 0.07 THz. At 300 K the two runs give the following.

| Run | α along a (10⁻⁶/K) | along b | along c | α volume | γ = αBV/Cv | Static B (GPa) | Cp (J/(K mol of atoms)) | Entropy (J/(K mol of atoms)) |
| --- | --- | --- | --- | --- | --- | --- | --- | --- |
| Main | 33.49 | 21.90 | 44.74 | 91.57 | 0.63 | 17.55 | 20.81 | 23.50 |
| Repeated | 31.94 | 23.63 | 47.96 | 94.57 | 0.65 | 17.55 | 20.81 | 23.56 |

The fit over volume was repeated without an outer volume.

| Fit | B (GPa) | α volume (10⁻⁶/K) |
| --- | --- | --- |
| All volumes | 14.26 | 76.29 |
| Without the smallest | 15.35 | 69.46 |
| Without the largest | 13.48 | 87.56 |

| Value | Source | Arithmetic | Change |
| --- | --- | --- | --- |
| Volume expansion, first order (10⁻⁶/K) | supercell, mesh and strain | 94.57 − 91.57 | 3.00 |
| Volume expansion, first order (10⁻⁶/K) | the two theories | 76.29 − 91.57 | −15.28 |
| Volume expansion, quasi-harmonic over volume (10⁻⁶/K) | the two theories | 91.57 − 76.29 | 15.28 |
| Volume expansion, quasi-harmonic over volume (10⁻⁶/K) | the fit's range | 87.56 − 76.29 | 11.27 |
| Grüneisen parameter, αBV/Cv | supercell, mesh and strain | 0.65 − 0.63 | 0.02 |
| Grüneisen parameter, αBV/Cv | the two theories | −15.28 × 0.0069, which is BV/Cv in 10⁶ K | −0.11 |
| Cp (J/(K mol of atoms)) | supercell, mesh and strain | 20.81 − 20.81 | 0.00 |
| Cp (J/(K mol of atoms)) | the expansion's bar | 2 × 15.57/91.57 × 0.44, which is Cp − Cv | 0.15 |
| Vibrational entropy (J/(K mol of atoms)) | supercell, mesh and strain | 23.56 − 23.50 | 0.06 |
| Static bulk modulus (GPa) | supercell, mesh and strain | 17.55 − 17.55 | 0.00 |
| Bulk modulus, quasi-harmonic over volume (GPa) | the fit's range | 15.35 − 14.26 | 1.09 |

A value's bar is the root of the sum of the squares of its changes, and at least one in the last place that is printed.

### The polymorph's values

| At 300 K | Value | Error bar | The bar covers |
| --- | --- | --- | --- |
| Volume expansion, first order (10⁻⁶/K) | 91.6 | ±15.6 | supercell, mesh and strain; the two theories |
| Volume expansion, quasi-harmonic over volume (10⁻⁶/K) | 76.3 | ±19.0 | the two theories; the fit's range |
| Grüneisen parameter, αBV/Cv | 0.63 | ±0.11 | supercell, mesh and strain; the two theories |
| Cp (J/(K mol of atoms)) | 20.81 | ±0.15 | supercell, mesh and strain; the expansion's bar |
| Vibrational entropy (J/(K mol of atoms)) | 23.50 | ±0.06 | supercell, mesh and strain |
| Static bulk modulus (GPa) | 17.5 | ±0.1 | supercell, mesh and strain |
| Bulk modulus, quasi-harmonic over volume (GPa) | 14.3 | ±1.1 | the fit's range |
| Cp (J/(g K)) | 0.746 | ±0.005 | supercell, mesh and strain; the expansion's bar |
| Debye temperature of the hot limit, from the mean square frequency (K) | 665 | not calculated | nothing |

The linear expansion of S10 at 300 K, to first order and in 10⁻⁶/K, is:

| Run | Along a | Along b | Along c | Least principal value | Middle | Greatest |
| --- | --- | --- | --- | --- | --- | --- |
| Main | 33.5 | 21.9 | 44.7 | 11.9 | 23.1 | 56.6 |
| Repeated with other settings | 31.9 | 23.6 | 48.0 | 11.0 | 24.2 | 59.4 |

As a test, six supercells were drawn from the harmonic phonons' own distribution of displacements, with zero-point motion. This is the rms force that the harmonic constants miss in them, as a share of the whole, at the first of 100, 300 and 600 K where it passes 40%. A large share need not shift an element's mean frequency much.

| T (K) | All atoms of S10 | F | V | Co |
| --- | --- | --- | --- | --- |
| 600 | 49% | 50% | 49% | 48% |

No bar covers anharmonicity beyond the quasi-harmonic level or the functional's error. With the force constants interpolated between the supercell's own wave vectors, S10 has imaginary modes down to 0.19i THz, which are left out of any sum that meets them. At q = (−1/9, −1/18, −1/9) in the conventional cell's reciprocal axes, interpolation gives 0.19i THz, and a supercell that holds that wave vector gives 0.33 THz. So that mode is an artefact of the interpolation. The potential has no spins, so magnetic order, its heat capacity and its coupling to the lattice are left out. In S10 49% of the rms force at 600 K isn't harmonic, so its values at that temperature and above are rough. No separate long-range electric term is added to the phonons, so the splitting of longitudinal from transverse optical modes is missing at Γ and rough near it. Values above room temperature assume that the phase survives.

The route over volume fits a parabola to the phonons' free energy and entropy. On the same volumes, other polynomials give:

| T (K) | Fit | Volume expansion (10⁻⁶/K) | Bulk modulus (GPa) |
| --- | --- | --- | --- |
| 300 | Parabola, as above | 76.3 | 14.3 |
| 300 | Cubic | 60.4 | 17.9 |
| 300 | Quartic | 60.6 | 17.6 |
| 400 | Parabola, as above | 71.7 | 13.9 |
| 400 | Cubic | 46.6 | 20.4 |
| 400 | Quartic | 48.6 | 19.5 |

So these quasi-harmonic values hang on the fit's order, which no bar covers. The higher orders also follow the noise more, so they don't replace the parabola's.

## Thermal conductivity of the lattice of polymorph S10

The phonons here are calculated in the learned interatomic potential that was used for the structure search.

Phonons carry heat in two ways. Each mode travels as a particle until it is scattered, which gives κ = Σ c·v·v·τ/V from its heat capacity c, group velocity v and lifetime τ. Where branches lie closer together than their widths, heat also passes between them like a wave. That second part, the coherence, comes from the terms of the Green–Kubo formula that join two different branches at one wave vector, each weighted by a Lorentzian of their difference in frequency with the sum of their widths. It is negligible in simple crystals, but its share grows with temperature, and it can dominate in large or soft cells. Both need the modes' widths, and so the cubic part of the energy.

### Polymorph S10

The structure (52 atoms in the primitive cell) is at rest in the potential, and its harmonic constants come from a supercell of 416 atoms.

#### How anharmonic it is

Six supercells were drawn at each temperature from the harmonic phonons' own distribution of displacements, with zero-point motion and without modes under 0.3 THz. The measure is the rms of the force that the harmonic constants miss, over the rms of the whole force. Perturbation theory is taken here to be rough where that passes 0.4.

| T (K) | All atoms | F | V | Co |
| --- | --- | --- | --- | --- |
| 100 | 0.240 | 0.244 | 0.219 | 0.243 |
| 300 | 0.354 | 0.359 | 0.331 | 0.356 |
| 600 | 0.491 | 0.496 | 0.491 | 0.481 |

#### Third-order force constants

Each atom of the primitive cell was moved by ±0.03 Å along each axis, together with each atom within 5.28 Å of it, in a supercell of 208 atoms. That took 94,320 supercells. From the force F on a third atom, Φ = −[F(+,+) − F(+,−) − F(−,+) + F(−,−)]/(4h²), where h is the step. The constants were kept for the 65,422 ordered sets of three atoms, the first in the primitive cell, that all lie within that range of one another. They should not depend on the order of the three, and averaging over the orders changed them by 0.43%. They should also sum to zero over any one atom, since moving the whole crystal costs nothing. The cut-off breaks that rule slightly, and restoring it changed them by 1.99%.

#### Widths

A mode decays into two others, or merges with one, at a rate given by the golden rule, and its width is that rate over 2π. The sum runs over a mesh of 84 wave vectors, of which 43 are distinct, with tetrahedra for the conservation of energy. Natural isotopes add a width that doesn't depend on temperature. Widths here are full widths in THz, and a lifetime is τ = 1/(2π × width). These are the optical modes at Γ. The rule fails for a mode that is wider than its frequency, and overstates the isotopes' width in a flat branch. No separate long-range electric term is added to the phonons, so the splitting of longitudinal from transverse optical modes is missing at Γ and rough near it.

| Mode | THz | Width at 100 K | 300 K | 600 K | From isotopes | Lifetime at 300 K (ps) |
| --- | --- | --- | --- | --- | --- | --- |
| 4 | 1.15 | 0.0175 | 0.0641 | 0.1318 | 0.0000 | 2.48 |
| 5 | 1.33 | 0.0278 | 0.1135 | 0.2365 | 0.0000 | 1.40 |
| 6 | 1.47 | 0.0271 | 0.1028 | 0.2129 | 0.0000 | 1.55 |
| 7 | 1.51 | 0.0271 | 0.0957 | 0.1960 | 0.0000 | 1.66 |
| 8 | 1.73 | 0.0211 | 0.0861 | 0.1797 | 0.0000 | 1.85 |
| 9 | 1.75 | 0.0172 | 0.0708 | 0.1482 | 0.0000 | 2.25 |
| 10 | 1.92 | 0.0289 | 0.1197 | 0.2500 | 0.0000 | 1.33 |
| 11 | 1.98 | 0.0537 | 0.2108 | 0.4379 | 0.0000 | 0.755 |
| 12 | 2.13 | 0.0562 | 0.1861 | 0.3781 | 0.0000 | 0.855 |
| 13 | 2.28 | 0.0469 | 0.1901 | 0.3968 | 0.0000 | 0.837 |
| 14 | 2.51 | 0.0642 | 0.2816 | 0.5933 | 0.0000 | 0.565 |
| 15 | 2.61 | 0.0983 | 0.4161 | 0.8722 | 0.0000 | 0.382 |
| 16 | 2.71 | 0.0472 | 0.2062 | 0.4348 | 0.0000 | 0.772 |
| 17 | 2.79 | 0.1240 | 0.5594 | 1.1783 | 0.0000 | 0.285 |
| 18 | 2.81 | 0.0577 | 0.2388 | 0.5000 | 0.0000 | 0.666 |
| 19 | 2.94 | 0.0722 | 0.3068 | 0.6432 | 0.0000 | 0.519 |
| 20 | 3.10 | 0.1673 | 0.7535 | 1.5869 | 0.0000 | 0.211 |
| 21 | 3.24 | 0.0718 | 0.2926 | 0.6108 | 0.0000 | 0.544 |
| 22 | 3.29 | 0.0701 | 0.2691 | 0.5583 | 0.0000 | 0.591 |
| 23 | 3.50 | 0.0513 | 0.2116 | 0.4436 | 0.0000 | 0.752 |
| 24 | 3.53 | 0.1125 | 0.5177 | 1.0967 | 0.0000 | 0.307 |
| 25 | 3.56 | 0.0467 | 0.2014 | 0.4245 | 0.0000 | 0.790 |
| 26 | 3.60 | 0.0561 | 0.2399 | 0.5051 | 0.0000 | 0.663 |
| 27 | 3.65 | 0.0569 | 0.2587 | 0.5514 | 0.0000 | 0.615 |
| 28 | 3.75 | 0.0864 | 0.3714 | 0.7810 | 0.0000 | 0.428 |
| 29 | 3.88 | 0.0584 | 0.2442 | 0.5130 | 0.0000 | 0.652 |
| 30 | 3.91 | 0.1149 | 0.5077 | 1.0726 | 0.0000 | 0.313 |
| 31 | 4.08 | 0.0605 | 0.2655 | 0.5614 | 0.0000 | 0.600 |
| 32 | 4.12 | 0.0747 | 0.3200 | 0.6734 | 0.0000 | 0.497 |
| 33 | 4.17 | 0.0907 | 0.3943 | 0.8338 | 0.0000 | 0.404 |
| 34 | 4.33 | 0.1113 | 0.4836 | 1.0214 | 0.0000 | 0.329 |
| 35 | 4.35 | 0.0767 | 0.3486 | 0.7412 | 0.0000 | 0.457 |
| 36 | 4.39 | 0.0792 | 0.3416 | 0.7218 | 0.0000 | 0.466 |
| 37 | 4.47 | 0.1069 | 0.4968 | 1.0593 | 0.0000 | 0.320 |
| 38 | 4.62 | 0.1396 | 0.6098 | 1.2871 | 0.0000 | 0.261 |
| 39 | 4.70 | 0.1755 | 0.7023 | 1.4648 | 0.0000 | 0.227 |
| 40 | 4.91 | 0.0810 | 0.3494 | 0.7390 | 0.0000 | 0.456 |
| 41 | 5.02 | 0.1531 | 0.6581 | 1.3905 | 0.0000 | 0.242 |
| 42 | 5.05 | 0.0955 | 0.3984 | 0.8371 | 0.0000 | 0.399 |
| 43 | 5.09 | 0.1369 | 0.5656 | 1.1885 | 0.0000 | 0.281 |
| 44 | 5.17 | 0.1549 | 0.6497 | 1.3703 | 0.0000 | 0.245 |
| 45 | 5.20 | 0.1903 | 0.7146 | 1.4842 | 0.0000 | 0.223 |
| 46 | 5.29 | 0.2306 | 0.9604 | 2.0258 | 0.0000 | 0.166 |
| 47 | 5.34 | 0.0722 | 0.2818 | 0.5893 | 0.0000 | 0.565 |
| 48 | 5.49 | 0.1814 | 0.6677 | 1.3840 | 0.0000 | 0.238 |
| 49 | 5.60 | 0.1203 | 0.4694 | 0.9826 | 0.0000 | 0.339 |
| 50 | 5.63 | 0.1584 | 0.6334 | 1.3333 | 0.0000 | 0.251 |
| 51 | 5.67 | 0.0804 | 0.3165 | 0.6661 | 0.0000 | 0.503 |
| 52 | 5.72 | 0.1737 | 0.6811 | 1.4260 | 0.0000 | 0.234 |
| 53 | 5.86 | 0.0714 | 0.2631 | 0.5487 | 0.0000 | 0.605 |
| 54 | 6.03 | 0.1194 | 0.4438 | 0.9262 | 0.0000 | 0.359 |
| 55 | 6.11 | 0.1041 | 0.3974 | 0.8317 | 0.0000 | 0.401 |
| 56 | 6.13 | 0.0976 | 0.3687 | 0.7713 | 0.0000 | 0.432 |
| 57 | 6.17 | 0.1641 | 0.6799 | 1.4374 | 0.0000 | 0.234 |
| 58 | 6.20 | 0.1723 | 0.6900 | 1.4482 | 0.0000 | 0.231 |
| 59 | 6.28 | 0.1792 | 0.7247 | 1.5248 | 0.0000 | 0.220 |
| 60 | 6.32 | 0.2231 | 0.7942 | 1.6449 | 0.0000 | 0.200 |
| 61 | 6.38 | 0.6091 | 2.3067 | 4.8159 | 0.0000 | 0.0690 |
| 62 | 6.54 | 0.1423 | 0.5392 | 1.1298 | 0.0000 | 0.295 |
| 63 | 6.56 | 0.2198 | 0.8331 | 1.7424 | 0.0000 | 0.191 |
| 64 | 6.64 | 0.1964 | 0.6941 | 1.4413 | 0.0000 | 0.229 |
| 65 | 6.78 | 0.1288 | 0.4515 | 0.9364 | 0.0000 | 0.353 |
| 66 | 6.87 | 0.2089 | 0.7197 | 1.4851 | 0.0000 | 0.221 |
| 67 | 6.88 | 0.2108 | 0.7060 | 1.4513 | 0.0000 | 0.225 |
| 68 | 7.00 | 0.1985 | 0.6437 | 1.3192 | 0.0000 | 0.247 |
| 69 | 7.06 | 0.1448 | 0.5351 | 1.1163 | 0.0000 | 0.297 |
| 70 | 7.08 | 0.3135 | 1.1950 | 2.4993 | 0.0000 | 0.133 |
| 71 | 7.17 | 0.8526 | 2.7486 | 5.6181 | 0.0000 | 0.0579 |
| 72 | 7.43 | 0.4998 | 1.6460 | 3.3733 | 0.0000 | 0.0967 |
| 73 | 7.52 | 0.1509 | 0.5329 | 1.1070 | 0.0000 | 0.299 |
| 74 | 7.59 | 0.2603 | 0.8720 | 1.7938 | 0.0000 | 0.183 |
| 75 | 7.72 | 0.5259 | 1.6805 | 3.4340 | 0.0000 | 0.0947 |
| 76 | 7.77 | 0.2176 | 0.7009 | 1.4353 | 0.0000 | 0.227 |
| 77 | 7.92 | 0.1842 | 0.6049 | 1.2473 | 0.0000 | 0.263 |
| 78 | 7.95 | 0.6189 | 1.9469 | 3.9779 | 0.0000 | 0.0817 |
| 79 | 8.07 | 0.5293 | 1.5917 | 3.2317 | 0.0000 | 0.1000 |
| 80 | 8.35 | 0.3369 | 1.0354 | 2.1086 | 0.0000 | 0.154 |
| 81 | 8.38 | 0.2205 | 0.6611 | 1.3424 | 0.0000 | 0.241 |
| 82 | 8.43 | 0.1203 | 0.4075 | 0.8452 | 0.0000 | 0.391 |
| 83 | 8.51 | 1.2761 | 4.1267 | 8.4916 | 0.0000 | 0.0386 |
| 84 | 8.59 | 0.5992 | 1.8727 | 3.8257 | 0.0000 | 0.0850 |
| 85 | 8.66 | 0.2745 | 0.8331 | 1.6953 | 0.0000 | 0.191 |
| 86 | 8.74 | 0.3508 | 1.0570 | 2.1523 | 0.0000 | 0.151 |
| 87 | 9.03 | 0.4945 | 1.3154 | 2.6247 | 0.0000 | 0.121 |
| 88 | 9.05 | 0.3560 | 1.0029 | 2.0182 | 0.0000 | 0.159 |
| 89 | 9.28 | 0.1343 | 0.4191 | 0.8625 | 0.0000 | 0.380 |
| 90 | 9.30 | 0.2047 | 0.6279 | 1.2855 | 0.0000 | 0.253 |
| 91 | 9.33 | 0.1643 | 0.4639 | 0.9357 | 0.0000 | 0.343 |
| 92 | 9.38 | 0.1789 | 0.4773 | 0.9522 | 0.0000 | 0.333 |
| 93 | 9.45 | 0.3072 | 0.8554 | 1.7173 | 0.0000 | 0.186 |
| 94 | 9.49 | 0.3369 | 0.9852 | 1.9955 | 0.0000 | 0.162 |
| 95 | 9.54 | 0.2326 | 0.6156 | 1.2283 | 0.0000 | 0.259 |
| 96 | 9.58 | 0.2266 | 0.6295 | 1.2668 | 0.0000 | 0.253 |
| 97 | 9.62 | 0.3390 | 0.9093 | 1.8144 | 0.0000 | 0.175 |
| 98 | 9.64 | 0.1650 | 0.4635 | 0.9329 | 0.0000 | 0.343 |
| 99 | 9.69 | 0.5271 | 1.3678 | 2.7201 | 0.0000 | 0.116 |
| 100 | 9.91 | 0.2072 | 0.6263 | 1.2786 | 0.0000 | 0.254 |
| 101 | 9.93 | 0.2179 | 0.6132 | 1.2382 | 0.0000 | 0.260 |
| 102 | 10.02 | 0.4275 | 1.2074 | 2.4342 | 0.0000 | 0.132 |
| 103 | 10.04 | 0.3467 | 0.9650 | 1.9420 | 0.0000 | 0.165 |
| 104 | 10.13 | 0.3415 | 0.8877 | 1.7670 | 0.0000 | 0.179 |
| 105 | 10.15 | 0.3021 | 0.8351 | 1.6804 | 0.0000 | 0.191 |
| 106 | 10.33 | 0.3422 | 0.9587 | 1.9324 | 0.0000 | 0.166 |
| 107 | 10.55 | 0.8614 | 2.1087 | 4.1453 | 0.0000 | 0.0755 |
| 108 | 10.62 | 0.4056 | 1.1592 | 2.3460 | 0.0000 | 0.137 |
| 109 | 10.74 | 0.3942 | 1.0598 | 2.1235 | 0.0000 | 0.150 |
| 110 | 10.84 | 1.1146 | 2.6887 | 5.2731 | 0.0000 | 0.0592 |
| 111 | 10.99 | 0.3288 | 0.8654 | 1.7264 | 0.0000 | 0.184 |
| 112 | 11.16 | 0.3302 | 0.8922 | 1.7884 | 0.0000 | 0.178 |
| 113 | 11.32 | 0.4224 | 1.0834 | 2.1518 | 0.0000 | 0.147 |
| 114 | 11.43 | 0.3361 | 0.8663 | 1.7208 | 0.0000 | 0.184 |
| 115 | 11.50 | 0.4658 | 1.1428 | 2.2478 | 0.0000 | 0.139 |
| 116 | 12.13 | 0.3739 | 0.9598 | 1.9087 | 0.0000 | 0.166 |
| 117 | 12.16 | 0.9018 | 2.0506 | 3.9807 | 0.0000 | 0.0776 |
| 118 | 12.22 | 0.3953 | 0.9831 | 1.9407 | 0.0000 | 0.162 |
| 119 | 12.38 | 0.3567 | 0.9435 | 1.8848 | 0.0000 | 0.169 |
| 120 | 12.55 | 1.0426 | 2.4026 | 4.6804 | 0.0000 | 0.0662 |
| 121 | 12.70 | 1.0560 | 2.3903 | 4.6326 | 0.0000 | 0.0666 |
| 122 | 12.78 | 0.4322 | 1.0508 | 2.0677 | 0.0000 | 0.151 |
| 123 | 12.83 | 1.3722 | 2.9790 | 5.7363 | 0.0000 | 0.0534 |
| 124 | 13.29 | 0.5596 | 1.2274 | 2.3665 | 0.0000 | 0.130 |
| 125 | 13.54 | 0.8187 | 1.8236 | 3.5268 | 0.0000 | 0.0873 |
| 126 | 13.57 | 0.7547 | 1.7315 | 3.3654 | 0.0000 | 0.0919 |
| 127 | 13.81 | 1.0245 | 2.2290 | 4.2861 | 0.0000 | 0.0714 |
| 128 | 13.87 | 0.8612 | 1.8583 | 3.5675 | 0.0000 | 0.0856 |
| 129 | 14.00 | 1.0326 | 2.2298 | 4.2762 | 0.0000 | 0.0714 |
| 130 | 14.26 | 0.4677 | 1.0540 | 2.0391 | 0.0000 | 0.151 |
| 131 | 14.44 | 0.6014 | 1.2900 | 2.4736 | 0.0000 | 0.123 |
| 132 | 14.97 | 0.5075 | 1.0467 | 1.9908 | 0.0000 | 0.152 |
| 133 | 15.33 | 0.5531 | 1.1233 | 2.1262 | 0.0000 | 0.142 |
| 134 | 15.40 | 0.4894 | 1.0156 | 1.9293 | 0.0000 | 0.157 |
| 135 | 15.58 | 0.5025 | 1.0271 | 1.9466 | 0.0000 | 0.155 |
| 136 | 15.62 | 0.7325 | 1.4625 | 2.7552 | 0.0000 | 0.109 |
| 137 | 15.64 | 0.4299 | 0.8799 | 1.6676 | 0.0000 | 0.181 |
| 138 | 16.00 | 0.8448 | 1.6140 | 3.0158 | 0.0000 | 0.0986 |
| 139 | 17.03 | 0.7502 | 1.4045 | 2.6076 | 0.0000 | 0.113 |
| 140 | 17.11 | 0.4615 | 0.8720 | 1.6189 | 0.0000 | 0.183 |
| 141 | 18.17 | 0.5644 | 0.9793 | 1.7834 | 0.0000 | 0.163 |
| 142 | 18.66 | 0.6416 | 1.0747 | 1.9402 | 0.0000 | 0.148 |
| 143 | 18.67 | 0.6615 | 1.1030 | 1.9891 | 0.0000 | 0.144 |
| 144 | 18.93 | 0.7337 | 1.2125 | 2.1802 | 0.0000 | 0.131 |
| 145 | 18.99 | 0.5537 | 0.9273 | 1.6739 | 0.0000 | 0.172 |
| 146 | 19.42 | 0.3942 | 0.6446 | 1.1551 | 0.0000 | 0.247 |
| 147 | 20.80 | 0.1439 | 0.2330 | 0.4166 | 0.0000 | 0.683 |
| 148 | 20.90 | 0.1487 | 0.2379 | 0.4236 | 0.0000 | 0.669 |
| 149 | 22.07 | 0.0275 | 0.0494 | 0.0901 | 0.0000 | 3.22 |
| 150 | 22.41 | 0.0394 | 0.0655 | 0.1170 | 0.0000 | 2.43 |
| 151 | 22.85 | 0.0529 | 0.0954 | 0.1738 | 0.0000 | 1.67 |
| 152 | 23.13 | 0.0458 | 0.0837 | 0.1532 | 0.0000 | 1.90 |
| 153 | 23.31 | 0.0307 | 0.0540 | 0.0977 | 0.0001 | 2.94 |
| 154 | 23.51 | 0.0384 | 0.0699 | 0.1274 | 0.0000 | 2.28 |
| 155 | 23.79 | 0.0404 | 0.0676 | 0.1203 | 0.0001 | 2.35 |
| 156 | 24.84 | 0.0363 | 0.0610 | 0.1084 | 0.0000 | 2.61 |

Over the whole mesh at 300 K, with the branches numbered by frequency and the means weighted by heat capacity:

| Branch | Mean THz | Heat capacity (kJ/(m³ K)) | Mean speed (km/s) | Mean width (THz) | Particle conductivity (mW/(m K)) |
| --- | --- | --- | --- | --- | --- |
| 1 | 0.87 | 19.7 | 1.343 | 0.0896 | 45.9 |
| 2 | 1.17 | 19.6 | 1.114 | 0.0761 | 40.2 |
| 3 | 1.31 | 19.6 | 1.039 | 0.0855 | 34.4 |
| 4 | 1.45 | 19.9 | 0.708 | 0.0956 | 8.0 |
| 5 | 1.62 | 19.8 | 0.757 | 0.0988 | 7.9 |
| 6 | 1.75 | 19.8 | 0.683 | 0.1009 | 6.4 |
| 7 | 1.85 | 19.8 | 0.635 | 0.1211 | 4.6 |
| 8 | 1.97 | 19.8 | 0.529 | 0.1159 | 3.9 |
| 9 | 2.08 | 19.8 | 0.623 | 0.1592 | 3.3 |
| 10 | 2.19 | 19.7 | 0.461 | 0.1768 | 1.6 |
| 11 | 2.32 | 19.7 | 0.488 | 0.1879 | 1.8 |
| 12 | 2.43 | 19.7 | 0.563 | 0.1750 | 3.3 |
| 13 | 2.51 | 19.7 | 0.547 | 0.1886 | 2.8 |
| 14 | 2.62 | 19.7 | 0.349 | 0.2433 | 0.7 |
| 15 | 2.74 | 19.6 | 0.558 | 0.3233 | 1.3 |
| 16 | 2.81 | 19.6 | 0.434 | 0.2778 | 1.0 |
| 17 | 2.89 | 19.6 | 0.439 | 0.3525 | 1.1 |
| 18 | 2.96 | 19.6 | 0.458 | 0.3348 | 0.9 |
| 19 | 3.05 | 19.6 | 0.378 | 0.3713 | 0.5 |
| 20 | 3.15 | 19.5 | 0.383 | 0.4141 | 0.8 |
| 21 | 3.24 | 19.5 | 0.439 | 0.4083 | 0.7 |
| 22 | 3.33 | 19.5 | 0.539 | 0.3508 | 1.3 |
| 23 | 3.44 | 19.5 | 0.567 | 0.3815 | 1.6 |
| 24 | 3.54 | 19.4 | 0.344 | 0.4808 | 0.5 |
| 25 | 3.64 | 19.4 | 0.514 | 0.4048 | 1.0 |
| 26 | 3.71 | 19.4 | 0.408 | 0.4191 | 0.5 |
| 27 | 3.80 | 19.3 | 0.423 | 0.5928 | 0.4 |
| 28 | 3.87 | 19.3 | 0.588 | 0.4433 | 1.2 |
| 29 | 3.96 | 19.3 | 0.497 | 0.4213 | 0.9 |
| 30 | 4.04 | 19.3 | 0.423 | 0.3452 | 0.8 |
| 31 | 4.12 | 19.2 | 0.494 | 0.3789 | 0.9 |
| 32 | 4.18 | 19.2 | 0.307 | 0.3572 | 0.4 |
| 33 | 4.26 | 19.2 | 0.384 | 0.4102 | 0.5 |
| 34 | 4.34 | 19.2 | 0.323 | 0.4885 | 0.3 |
| 35 | 4.45 | 19.1 | 0.319 | 0.3731 | 0.3 |
| 36 | 4.52 | 19.1 | 0.377 | 0.3688 | 0.6 |
| 37 | 4.59 | 19.1 | 0.296 | 0.3601 | 0.4 |
| 38 | 4.68 | 19.0 | 0.320 | 0.4521 | 0.3 |
| 39 | 4.77 | 19.0 | 0.274 | 0.4183 | 0.3 |
| 40 | 4.84 | 19.0 | 0.240 | 0.4708 | 0.2 |
| 41 | 4.97 | 18.9 | 0.377 | 0.4305 | 0.6 |
| 42 | 5.05 | 18.9 | 0.203 | 0.4953 | 0.1 |
| 43 | 5.10 | 18.9 | 0.236 | 0.5547 | 0.1 |
| 44 | 5.14 | 18.9 | 0.195 | 0.6701 | 0.1 |
| 45 | 5.21 | 18.8 | 0.245 | 0.6372 | 0.1 |
| 46 | 5.29 | 18.8 | 0.313 | 0.6071 | 0.2 |
| 47 | 5.36 | 18.8 | 0.300 | 0.6367 | 0.2 |
| 48 | 5.44 | 18.7 | 0.343 | 0.6013 | 0.3 |
| 49 | 5.51 | 18.7 | 0.330 | 0.5360 | 0.3 |
| 50 | 5.59 | 18.7 | 0.303 | 0.5206 | 0.3 |
| 51 | 5.66 | 18.6 | 0.269 | 0.4673 | 0.2 |
| 52 | 5.72 | 18.6 | 0.328 | 0.5244 | 0.3 |
| 53 | 5.82 | 18.6 | 0.364 | 0.4684 | 0.5 |
| 54 | 5.89 | 18.5 | 0.302 | 0.5787 | 0.2 |
| 55 | 5.96 | 18.5 | 0.393 | 0.7315 | 0.3 |
| 56 | 6.04 | 18.5 | 0.315 | 0.6857 | 0.2 |
| 57 | 6.12 | 18.4 | 0.253 | 0.8022 | 0.2 |
| 58 | 6.18 | 18.4 | 0.314 | 0.7440 | 0.2 |
| 59 | 6.26 | 18.4 | 0.226 | 0.5885 | 0.1 |
| 60 | 6.32 | 18.3 | 0.257 | 0.8402 | 0.1 |
| 61 | 6.41 | 18.3 | 0.256 | 0.9173 | 0.1 |
| 62 | 6.48 | 18.3 | 0.256 | 0.7359 | 0.1 |
| 63 | 6.57 | 18.2 | 0.273 | 0.7150 | 0.1 |
| 64 | 6.64 | 18.2 | 0.341 | 0.8048 | 0.2 |
| 65 | 6.72 | 18.1 | 0.233 | 0.7790 | 0.1 |
| 66 | 6.79 | 18.1 | 0.245 | 0.8025 | 0.1 |
| 67 | 6.85 | 18.1 | 0.219 | 0.7604 | 0.1 |
| 68 | 6.92 | 18.0 | 0.279 | 0.6705 | 0.2 |
| 69 | 7.01 | 18.0 | 0.263 | 0.5748 | 0.2 |
| 70 | 7.07 | 17.9 | 0.307 | 0.6331 | 0.2 |
| 71 | 7.20 | 17.9 | 0.369 | 1.1624 | 0.2 |
| 72 | 7.28 | 17.8 | 0.406 | 1.0150 | 0.3 |
| 73 | 7.42 | 17.8 | 0.355 | 0.9607 | 0.2 |
| 74 | 7.53 | 17.7 | 0.356 | 0.9957 | 0.2 |
| 75 | 7.64 | 17.6 | 0.328 | 0.9607 | 0.2 |
| 76 | 7.77 | 17.6 | 0.442 | 0.8220 | 0.4 |
| 77 | 7.95 | 17.5 | 0.295 | 0.9635 | 0.1 |
| 78 | 8.02 | 17.4 | 0.372 | 1.0098 | 0.2 |
| 79 | 8.15 | 17.3 | 0.419 | 0.9277 | 0.3 |
| 80 | 8.21 | 17.3 | 0.394 | 0.9390 | 0.2 |
| 81 | 8.32 | 17.2 | 0.301 | 1.1490 | 0.1 |
| 82 | 8.42 | 17.2 | 0.323 | 1.4504 | 0.1 |
| 83 | 8.56 | 17.1 | 0.261 | 1.2291 | 0.1 |
| 84 | 8.66 | 17.0 | 0.440 | 1.2350 | 0.2 |
| 85 | 8.74 | 17.0 | 0.464 | 1.2944 | 0.2 |
| 86 | 8.84 | 16.9 | 0.408 | 1.2109 | 0.2 |
| 87 | 9.01 | 16.8 | 0.564 | 1.2909 | 0.4 |
| 88 | 9.12 | 16.8 | 0.477 | 1.0898 | 0.2 |
| 89 | 9.22 | 16.7 | 0.367 | 1.1469 | 0.1 |
| 90 | 9.29 | 16.6 | 0.276 | 1.0398 | 0.1 |
| 91 | 9.34 | 16.6 | 0.250 | 0.8060 | 0.1 |
| 92 | 9.38 | 16.6 | 0.196 | 0.6881 | 0.1 |
| 93 | 9.44 | 16.6 | 0.224 | 0.7384 | 0.1 |
| 94 | 9.49 | 16.5 | 0.204 | 0.7605 | 0.1 |
| 95 | 9.56 | 16.5 | 0.215 | 0.7316 | 0.1 |
| 96 | 9.61 | 16.4 | 0.268 | 0.7486 | 0.1 |
| 97 | 9.67 | 16.4 | 0.359 | 0.8516 | 0.2 |
| 98 | 9.73 | 16.4 | 0.348 | 0.8459 | 0.2 |
| 99 | 9.82 | 16.3 | 0.442 | 0.9548 | 0.2 |
| 100 | 9.90 | 16.3 | 0.279 | 0.7525 | 0.1 |
| 101 | 9.99 | 16.2 | 0.254 | 0.9083 | 0.1 |
| 102 | 10.04 | 16.2 | 0.387 | 1.1327 | 0.2 |
| 103 | 10.12 | 16.1 | 0.398 | 0.8486 | 0.2 |
| 104 | 10.21 | 16.0 | 0.465 | 0.8531 | 0.3 |
| 105 | 10.32 | 16.0 | 0.338 | 1.1638 | 0.1 |
| 106 | 10.43 | 15.9 | 0.428 | 1.4339 | 0.2 |
| 107 | 10.62 | 15.8 | 0.534 | 1.2698 | 0.3 |
| 108 | 10.74 | 15.7 | 0.490 | 1.1864 | 0.2 |
| 109 | 10.94 | 15.6 | 0.679 | 1.2044 | 0.6 |
| 110 | 11.10 | 15.4 | 0.747 | 1.2635 | 0.5 |
| 111 | 11.25 | 15.3 | 0.707 | 1.3562 | 0.6 |
| 112 | 11.38 | 15.2 | 0.972 | 1.2025 | 0.8 |
| 113 | 11.53 | 15.1 | 1.045 | 1.4262 | 0.8 |
| 114 | 11.68 | 15.0 | 1.123 | 1.5079 | 0.8 |
| 115 | 11.88 | 14.9 | 0.839 | 1.5277 | 0.5 |
| 116 | 12.06 | 14.8 | 0.803 | 1.5810 | 0.6 |
| 117 | 12.22 | 14.6 | 0.786 | 1.8764 | 0.4 |
| 118 | 12.34 | 14.6 | 0.474 | 1.6899 | 0.2 |
| 119 | 12.43 | 14.5 | 0.604 | 2.0400 | 0.2 |
| 120 | 12.62 | 14.4 | 0.507 | 1.6678 | 0.2 |
| 121 | 12.75 | 14.3 | 0.502 | 1.7754 | 0.1 |
| 122 | 12.89 | 14.2 | 0.513 | 1.5703 | 0.2 |
| 123 | 13.03 | 14.1 | 0.549 | 1.6347 | 0.2 |
| 124 | 13.32 | 13.8 | 0.798 | 1.7812 | 0.3 |
| 125 | 13.50 | 13.7 | 0.486 | 1.8632 | 0.1 |
| 126 | 13.69 | 13.6 | 0.632 | 1.7078 | 0.2 |
| 127 | 13.89 | 13.4 | 0.354 | 1.6356 | 0.1 |
| 128 | 14.04 | 13.3 | 0.800 | 1.7221 | 0.3 |
| 129 | 14.24 | 13.2 | 0.478 | 1.5125 | 0.2 |
| 130 | 14.40 | 13.1 | 0.441 | 1.2506 | 0.1 |
| 131 | 14.66 | 12.9 | 0.954 | 1.4369 | 0.6 |
| 132 | 14.82 | 12.7 | 0.949 | 1.3061 | 0.6 |
| 133 | 15.03 | 12.6 | 0.647 | 1.3590 | 0.3 |
| 134 | 15.24 | 12.4 | 0.663 | 1.5066 | 0.3 |
| 135 | 15.34 | 12.4 | 0.684 | 1.3377 | 0.3 |
| 136 | 15.49 | 12.2 | 0.773 | 1.1595 | 0.4 |
| 137 | 15.99 | 11.9 | 0.975 | 1.1140 | 0.6 |
| 138 | 16.66 | 11.4 | 1.382 | 1.0476 | 1.3 |
| 139 | 17.29 | 10.9 | 1.190 | 1.3820 | 0.9 |
| 140 | 17.48 | 10.8 | 1.190 | 1.3141 | 0.7 |
| 141 | 17.93 | 10.5 | 1.143 | 1.3164 | 0.7 |
| 142 | 18.17 | 10.3 | 0.944 | 1.2984 | 0.5 |
| 143 | 18.47 | 10.1 | 0.862 | 1.1724 | 0.5 |
| 144 | 18.63 | 10.0 | 0.616 | 1.1613 | 0.2 |
| 145 | 18.90 | 9.8 | 0.951 | 0.9636 | 0.6 |
| 146 | 19.25 | 9.6 | 0.683 | 0.8441 | 0.4 |
| 147 | 20.74 | 8.6 | 0.132 | 0.2230 | 0.0 |
| 148 | 20.84 | 8.5 | 0.116 | 0.2173 | 0.0 |
| 149 | 22.10 | 7.7 | 0.083 | 0.0564 | 0.1 |
| 150 | 22.23 | 7.6 | 0.230 | 0.0608 | 0.4 |
| 151 | 23.01 | 7.2 | 0.249 | 0.0728 | 0.4 |
| 152 | 23.27 | 7.0 | 0.277 | 0.0654 | 0.6 |
| 153 | 23.43 | 6.9 | 0.419 | 0.0629 | 1.5 |
| 154 | 23.69 | 6.8 | 0.732 | 0.0679 | 4.2 |
| 155 | 24.15 | 6.5 | 0.854 | 0.0681 | 5.4 |
| 156 | 24.60 | 6.3 | 0.522 | 0.0714 | 1.9 |

The heat capacity comes to 2.54 MJ/(m³ K), and the last column to 0.228 W/(m K). The mean mode moves at 0.47 km/s and has a width of 0.78 THz, against a mean spacing between branches of 24.83/156 = 0.16 THz. Weighted by the particle conductivity, the median speed is 1.55 km/s, the median lifetime 2.2 ps and the median mean free path 2.9 nm.

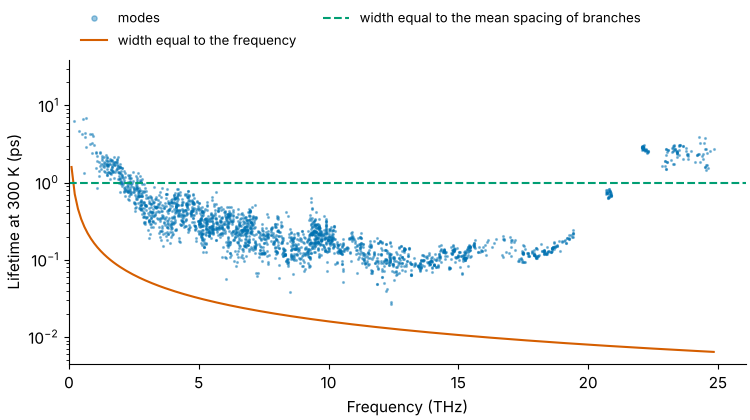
The lifetimes at 300 K of 2,500 modes of S10, picked at random from the mesh's distinct wave vectors. Modes below the dashed line overlap their neighbours, as do some above it where branches crowd. Below the solid line a mode would hardly oscillate, and none of those drawn lies there.

#### The conductivity

Conductivities are in W/(m K). x, y and z are the Cartesian axes in which the conventional cell's unit vectors are a = (1.000, 0.000, 0.007), b = (0.000, 1.000, 0.000), c = (0.166, 0.175, 0.970).

| T (K) | xx | yy | zz | yz | xz | xy | Mean as particles | Mean between branches | Mean in total | Width ÷ frequency, capped at 100%, mean by heat capacity |
| --- | --- | --- | --- | --- | --- | --- | --- | --- | --- | --- |
| 50 | 3.346 | 1.451 | 0.726 | 0.013 | −0.200 | 0.213 | 1.783 | 0.058 | 1.841 | 0.8% |
| 100 | 1.609 | 0.831 | 0.411 | 0.011 | −0.076 | 0.053 | 0.696 | 0.254 | 0.951 | 2.8% |
| 150 | 1.328 | 0.825 | 0.441 | 0.008 | −0.051 | 0.026 | 0.435 | 0.430 | 0.865 | 4.8% |
| 200 | 1.257 | 0.872 | 0.509 | 0.007 | −0.044 | 0.016 | 0.325 | 0.554 | 0.879 | 6.7% |
| 300 | 1.210 | 0.941 | 0.625 | 0.005 | −0.044 | 0.009 | 0.228 | 0.697 | 0.925 | 10.3% |
| 400 | 1.177 | 0.970 | 0.703 | 0.003 | −0.046 | 0.006 | 0.180 | 0.770 | 0.950 | 13.6% |
| 500 | 1.147 | 0.979 | 0.757 | 0.002 | −0.048 | 0.004 | 0.149 | 0.812 | 0.961 | 17.0% |
| 600 | 1.120 | 0.980 | 0.795 | 0.002 | −0.049 | 0.003 | 0.127 | 0.838 | 0.965 | 20.3% |
| 750 | 1.086 | 0.975 | 0.834 | 0.001 | −0.050 | 0.001 | 0.103 | 0.861 | 0.965 | 25.3% |
| 900 | 1.057 | 0.968 | 0.859 | 0.000 | −0.050 | 0.000 | 0.087 | 0.874 | 0.961 | 30.3% |

At 300 K the principal values are 0.622, 0.941 and 1.21, and the terms between branches give 75% of the mean. From 300 to 600 K the mean goes as T to the power 0.06, where particles with a classical heat capacity would give −1. The value at 50 K hangs on few modes, and is the least sure.

With the heat capacity C, the mean conductivity gives the diffusivity κ/C, which sets how fast a change of temperature spreads, and the effusivity √(κC), which sets how much heat a surface takes up.

| T (K) | κ (W/(m K)) | C (MJ/(m³ K)) | Diffusivity (mm²/s) | Effusivity (W √s/(m² K)) |
| --- | --- | --- | --- | --- |
| 100 | 0.951 | 1.21 | 0.785 | 1070 |
| 300 | 0.925 | 2.54 | 0.364 | 1530 |
| 600 | 0.965 | 2.94 | 0.329 | 1680 |

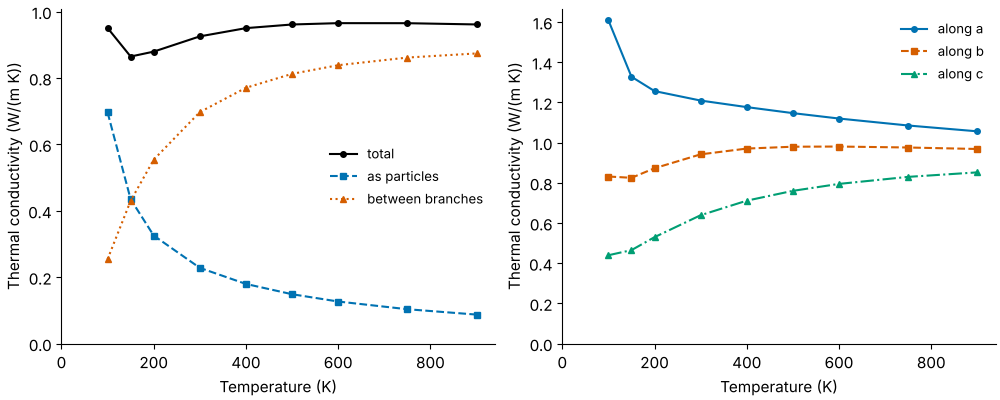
The lattice's thermal conductivity of S10, from the first run (on a mesh, with Lorentzian lines), as the mean over directions with its two parts (left), and in total along the conventional cell's axes (right).

#### Which phonons carry it

| Frequency (THz) | Particle conductivity at 300 K (mW/(m K)) |
| --- | --- |
| 0.00 to 1.24 | 113.8 |
| 1.24 to 2.48 | 49.6 |
| 2.48 to 3.73 | 12.6 |
| 3.73 to 4.97 | 7.9 |
| 4.97 to 6.21 | 4.1 |
| 6.21 to 7.45 | 2.3 |
| 7.45 to 8.70 | 2.1 |
| 8.70 to 9.94 | 2.5 |
| 9.94 to 11.18 | 2.6 |
| 11.18 to 12.42 | 4.6 |
| 12.42 to 13.67 | 1.4 |
| 13.67 to 14.91 | 2.2 |
| 14.91 to 16.15 | 1.7 |
| 16.15 to 17.39 | 2.2 |
| 17.39 to 18.64 | 2.8 |
| 18.64 to 19.88 | 1.0 |
| 19.88 to 21.12 | 0.1 |
| 21.12 to 22.36 | 0.5 |
| 22.36 to 23.60 | 2.9 |
| 23.60 to 24.85 | 11.1 |

| Mean free path up to (nm) | Share of the particle conductivity |
| --- | --- |
| 0.060 | 1.1% |
| 0.12 | 5.5% |
| 0.24 | 13.1% |
| 0.48 | 20.6% |
| 0.96 | 27.5% |
| 1.9 | 40.8% |
| 3.9 | 54.6% |
| 7.7 | 72.0% |
| 15 | 90.1% |

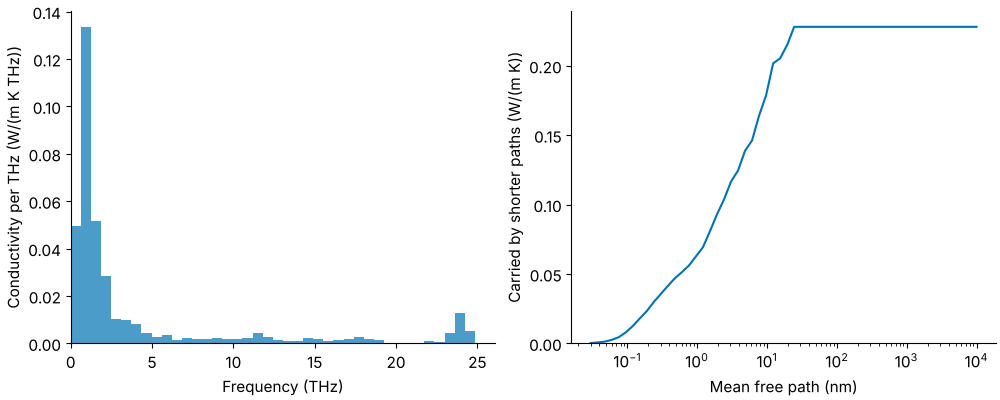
Which phonons of S10 carry the particle part of the conductivity at 300 K, by frequency (left) and accumulated over mean free path (right). Half of it comes from under 1.2 THz, and half from paths shorter than 2.9 nm.

Walls a distance L apart add a rate of about v/L to each mode. This is the mean conductivity with them, taking the terms between branches as unchanged, beside that of an isotopically pure crystal.

| T (K) | Large crystal | L = 10 nm | L = 30 nm | L = 100 nm | L = 1,000 nm | No isotopes |
| --- | --- | --- | --- | --- | --- | --- |
| 100 | 0.951 | 0.565 | 0.704 | 0.832 | 0.934 | 0.951 |
| 300 | 0.925 | 0.862 | 0.895 | 0.914 | 0.924 | 0.925 |
| 600 | 0.965 | 0.944 | 0.956 | 0.962 | 0.965 | 0.965 |

#### Convergence

At 300 K, as means over directions in W/(m K):

| Run | Wave vectors | Range of the constants (Å) | As particles | Between branches | Total |
| --- | --- | --- | --- | --- | --- |
| Main | 84 | 5.28 | 0.228 | 0.697 | 0.925 |
| Coarser mesh | 30 | 5.28 | 0.193 | 0.689 | 0.881 |
| Coarser mesh and shorter range | 30 | 4.33 | 0.228 | 0.673 | 0.901 |

The runs' differences give an error bar on the mean at 300 K. Where the finer mesh gives more, what a mesh misses is taken to go as its spacing.

| Source | Arithmetic | Change (W/(m K)) |
| --- | --- | --- |
| Mesh, carried on to an endless one | (0.925 − 0.881)/(∛(84/30) − 1) | 0.107 |
| Range of the constants | 0.901 − 0.881 | 0.020 |

The root of the sum of their squares is 0.109 W/(m K).

A finite mesh misses the longest sound waves, and relaxation times treat collisions that keep the crystal momentum as if they resisted the flow. Both tend to make the value too low, and leaving out four-phonon scattering and defects makes it too high.

### The polymorph's values

At 300 K the mean is 0.93 ± 0.11 W/(m K). That bar is the mean's alone, and covers the mesh and the range of the third-order constants, but those constants weren't tested against DFT for S10. It doesn't cover the harmonic supercell's size, four-phonon scattering, the shift of frequencies with temperature or defects, which may matter more.

At 300 K S10 conducts 1.21, 0.941 and 0.639 W/(m K) along its conventional axes a, b and c. Half of its particle part comes from mean free paths under 2.9 nm, and grains of 30 nm would bring the mean down to 0.895 W/(m K).

The formula for the coherence counts beating within one layer, chain or molecular unit as flow, even where no force joins that unit to the next. So it can overstate the conductivity across weak bonds, and with it the mean, which the bar doesn't cover. In S10 the modes' widths at 300 K average 10% of their frequencies, counting none as over 100%, and modes wider than their frequency hold 0.0% of the heat capacity. The theory takes the widths to be small, so the value is far rougher than its bar. With the force constants interpolated between the supercell's own wave vectors, S10 has imaginary modes down to 0.19i THz, which are left out of any sum that meets them. At q = (−1/9, −1/18, −1/9) in the conventional cell's reciprocal axes, interpolation gives 0.19i THz, and a supercell that holds that wave vector gives 0.33 THz. So that mode is an artefact of the interpolation. The potential has no spins, so magnetic order, its heat capacity and its coupling to the lattice are left out. In S10 49% of the rms force at 600 K isn't harmonic, so its values at that temperature and above are rough. No separate long-range electric term is added to the phonons, so the splitting of longitudinal from transverse optical modes is missing at Γ and rough near it. The values are for a perfect crystal, and assume that the phase survives at each temperature.

The terms between branches here have Lorentzian lines, which overstate the pairs of modes that lie far apart in frequency. A rough test took the modes as damped oscillators instead, with 16 wave vectors, a small supercell and the widths found before. At 300 K it lowers the mean conductivity of S10 by 7%, or 11% in the worst direction. So the values with Lorentzians are probably too high by about that much, which their bars don't cover.

Further known sources of error: the Lorentzian lines, which overstate the terms between branches.

## Inelastic neutron scattering of polymorph S10

The phonons here are calculated in the learned interatomic potential that was used for the structure search.

A neutron that creates a phonon loses that phonon's energy, so the scattering at each momentum transfer Q maps the spectrum. For one mode of angular frequency ω and eigenvector e, the strength is |Σ b·exp(−Q·U·Q/2)·(Q·e)/√m|²·(n + 1)·ħ/(2ω). Σ runs over the primitive cell's N atoms, b is the natural element's coherent scattering length in pymatgen's table, U the atom's mean square displacement, m its mass and n the mode's occupation. The dynamical matrix is taken at Q with the atoms' positions in its phases, so e already holds the phase factor through which the atoms interfere. S(Q, E) is the sum of the strengths in an energy bin, averaged over the directions of Q, and divided by N and by the bin's width. Modes under 0.1 THz are left out.

### Polymorph S10

The phonons are the learned potential's, from a supercell of 416 atoms. In each of 40 shells of Q, 0.25 1/Å thick, 100 vectors were drawn at random. The table gives S(Q, E) in thousandths of fm² per meV and atom, averaged over ranges of Q in 1/Å. Empty rows are skipped. Below the optical modes the scattering comes from few of the vectors, and is the least sure. Warming fills the low modes, but its thermal factor also weakens every one-phonon line, so the warm spectrum can lie under the cold one at high energies.

| Energy (meV) | 20 K, Q 0 to 2 | 20 K, Q 2 to 4 | 20 K, Q 4 to 6 | 20 K, Q 6 to 8 | 20 K, Q 8 to 10 | 300 K, Q 2 to 10 |
| --- | --- | --- | --- | --- | --- | --- |
| 0.0 to 2.6 | 0.7 | 15.5 | 31.6 | 70.3 | 60.7 | 221.5 |
| 2.6 to 5.2 | 1.3 | 21.1 | 52.2 | 93.8 | 125.7 | 192.3 |
| 5.2 to 7.8 | 2.7 | 40.0 | 95.9 | 158.0 | 204.9 | 192.1 |
| 7.8 to 10.4 | 1.9 | 39.5 | 92.1 | 148.5 | 196.8 | 155.6 |
| 10.4 to 13.0 | 2.3 | 37.3 | 91.0 | 147.7 | 204.3 | 137.8 |
| 13.0 to 15.6 | 1.9 | 28.5 | 69.5 | 119.8 | 159.2 | 100.4 |
| 15.6 to 18.2 | 1.8 | 29.8 | 71.5 | 121.3 | 164.1 | 101.7 |
| 18.2 to 20.8 | 1.5 | 23.0 | 55.9 | 95.5 | 130.2 | 73.7 |
| 20.8 to 23.4 | 2.1 | 27.3 | 66.2 | 117.2 | 156.7 | 82.9 |
| 23.4 to 26.0 | 2.1 | 20.8 | 52.5 | 89.9 | 124.7 | 59.2 |
| 26.0 to 28.7 | 2.5 | 19.6 | 47.4 | 86.7 | 120.0 | 53.1 |
| 28.7 to 31.3 | 2.0 | 13.3 | 33.6 | 58.3 | 80.3 | 35.1 |
| 31.3 to 33.9 | 1.6 | 10.0 | 25.2 | 44.8 | 62.1 | 26.2 |
| 33.9 to 36.5 | 1.8 | 11.1 | 28.0 | 50.6 | 72.0 | 29.1 |
| 36.5 to 39.1 | 2.5 | 11.5 | 30.2 | 53.5 | 77.0 | 26.5 |
| 39.1 to 41.7 | 3.2 | 14.3 | 37.1 | 65.9 | 94.1 | 32.1 |
| 41.7 to 44.3 | 1.6 | 7.1 | 18.5 | 34.9 | 47.6 | 17.8 |
| 44.3 to 46.9 | 0.9 | 4.8 | 12.4 | 22.5 | 32.7 | 11.9 |
| 46.9 to 49.5 | 0.6 | 3.6 | 9.4 | 16.0 | 24.4 | 9.0 |
| 49.5 to 52.1 | 0.6 | 3.8 | 10.2 | 17.1 | 26.0 | 9.7 |
| 52.1 to 54.7 | 0.6 | 3.5 | 9.0 | 15.5 | 23.8 | 8.6 |
| 54.7 to 57.3 | 0.6 | 3.4 | 8.9 | 15.6 | 23.4 | 8.2 |
| 57.3 to 59.9 | 0.7 | 4.2 | 11.0 | 18.1 | 27.5 | 9.8 |
| 59.9 to 62.5 | 0.6 | 3.2 | 7.8 | 13.6 | 21.1 | 7.4 |
| 62.5 to 65.1 | 0.8 | 3.3 | 8.7 | 13.4 | 23.0 | 8.0 |
| 65.1 to 67.7 | 0.2 | 1.1 | 2.6 | 4.6 | 7.3 | 2.4 |
| 67.7 to 70.3 | 0.2 | 0.9 | 2.5 | 4.4 | 6.9 | 2.2 |
| 70.3 to 72.9 | 0.4 | 1.3 | 3.3 | 5.9 | 9.8 | 3.2 |
| 72.9 to 75.5 | 0.6 | 2.0 | 5.3 | 9.4 | 14.2 | 5.0 |
| 75.5 to 78.1 | 0.8 | 2.2 | 6.3 | 11.0 | 17.8 | 6.1 |
| 78.1 to 80.8 | 0.5 | 0.9 | 2.8 | 5.8 | 9.5 | 3.0 |
| 83.4 to 86.0 | 0.2 | 0.7 | 1.8 | 3.0 | 4.1 | 0.9 |
| 86.0 to 88.6 | 0.3 | 0.8 | 2.5 | 4.3 | 6.0 | 1.3 |
| 91.2 to 93.8 | 0.2 | 1.4 | 3.1 | 5.8 | 8.1 | 1.9 |
| 93.8 to 96.4 | 0.2 | 1.0 | 2.4 | 4.1 | 5.9 | 1.1 |
| 96.4 to 99.0 | 0.2 | 1.3 | 3.4 | 5.7 | 7.9 | 1.5 |
| 99.0 to 101.6 | 0.1 | 0.6 | 1.4 | 2.3 | 3.3 | 0.6 |
| 101.6 to 104.2 | 0.0 | 0.2 | 0.7 | 1.2 | 1.8 | 0.3 |

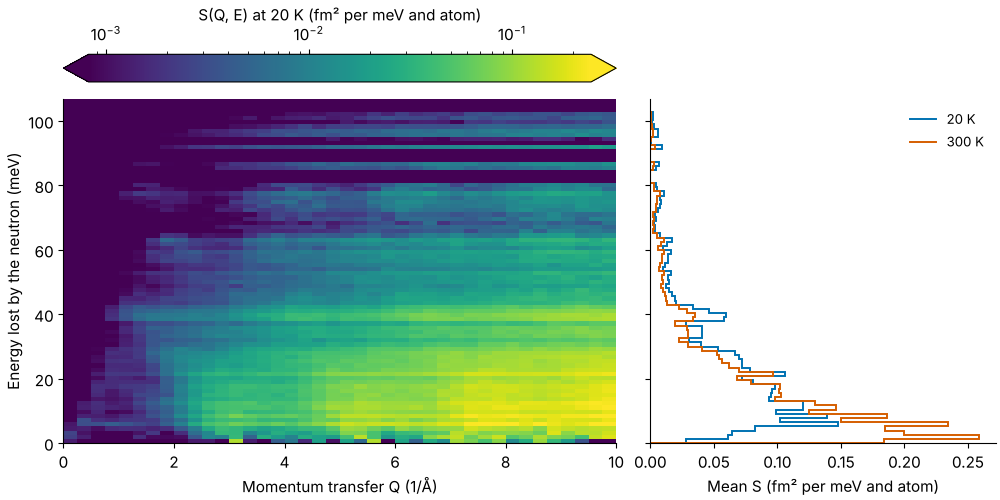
The coherent one-phonon scattering by a powder of S10 at 20 K (left, on a logarithmic scale), and its mean over Q from 2 to 10 1/Å at two temperatures (right). The speckle comes from sampling 100 vectors in each shell of Q.

These are the peaks of the mean spectrum at 20 K. A peak is a bin, 1.30 meV wide, that stands over three combined standard errors above the dip between it and any higher one. The search starts after the first bin that lies wholly above 0.1 THz, and at most the ten highest are listed.

| Energy (meV) | THz | S (fm² per meV and atom) | Standard error of S over ten batches of directions |
| --- | --- | --- | --- |
| 5.9 | 1.42 | 0.1474 | ±0.0021 |
| 8.5 | 2.05 | 0.1392 | ±0.0015 |
| 11.1 | 2.68 | 0.1204 | ±0.0014 |
| 21.5 | 5.20 | 0.1056 | ±0.0012 |
| 35.8 | 8.66 | 0.0405 | ±0.0006 |
| 39.7 | 9.61 | 0.0595 | ±0.0005 |
| 52.7 | 12.75 | 0.0163 | ±0.0003 |
| 59.3 | 14.33 | 0.0165 | ±0.0003 |
| 63.2 | 15.27 | 0.0168 | ±0.0003 |
| 77.5 | 18.74 | 0.0110 | ±0.0002 |

### Limits

As a test, six supercells were drawn from the harmonic phonons' own distribution of displacements, with zero-point motion. This is the rms force that the harmonic constants miss in them, as a share of the whole, at the first of 100, 300 and 600 K where it passes 40%. A large share need not shift an element's mean frequency much.

| T (K) | All atoms of S10 | F | V | Co |
| --- | --- | --- | --- | --- |
| 600 | 49% | 50% | 49% | 48% |

The bars cover the sampling alone. Incoherent scattering, absorption, scattering by several phonons and the modes' widths are left out, as is which Q and E an instrument can reach. With the force constants interpolated between the supercell's own wave vectors, S10 has imaginary modes down to 0.19i THz, which are left out of any sum that meets them. At q = (−1/9, −1/18, −1/9) in the conventional cell's reciprocal axes, interpolation gives 0.19i THz, and a supercell that holds that wave vector gives 0.33 THz. So that mode is an artefact of the interpolation. In S10 49% of the rms force at 600 K isn't harmonic, so its values at that temperature and above are rough. No separate long-range electric term is added to the phonons, so the splitting of longitudinal from transverse optical modes is missing at Γ and rough near it. The potential has no spins, and magnetic scattering is left out.

## Powder patterns and thermal motion of polymorph S10

DFT here is VASP in r²SCAN+rVV10.

The phonons here are calculated in the learned interatomic potential that was used for the structure search.

A powder pattern is how a laboratory would recognise the phase. The lines' places follow from the cell by Bragg's law, λ = 2d sin θ, and their strengths from the structure factor F = Σ f·exp(−2π² g·U·g)·exp(2πi g·r), summed over the atoms. Here g is the reciprocal vector of length 1/d, r an atom's place, U its tensor of mean square displacements, and f its scattering strength. For X-rays f starts at the atomic number and falls with sin θ/λ, and for neutrons it's a fixed length, which doesn't grow with the atomic number. Both come from standard tables for neutral, natural atoms. The wavelength is set to λ = 1.5406 Å (copper Kα₁) throughout.

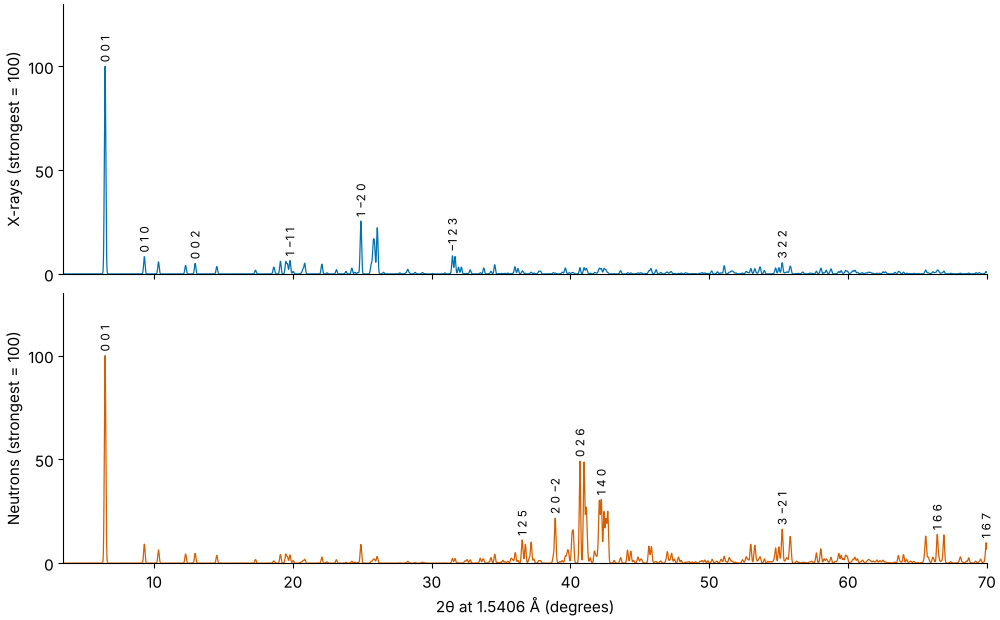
The calculated powder pattern of S10, for X-rays (top) and neutrons (bottom). Lines are given a full width of 0.12°, and some strong peaks are labelled, in the conventional cell of S10, by the reflection that adds the most at their top.

### Polymorph S10

DFT's static cell, in P1, has a = 5.247, b = 9.585 and c = 13.878 Å, with α = 79.8°, β = 81.0° and γ = 90.0°. The thermal strain comes from the learned potential's phonons in twelve strained cells. To first order it is the elastic compliance times Σ E·γ/V, where E is a mode's energy with its zero-point part, γ its Grüneisen tensor and V the volume. At 300 K that gives 1.17%, 0.85% and 1.52% along a, b and c. The cell then has a = 5.308, b = 9.667 and c = 14.088 Å, with α = 79.6°, β = 80.3° and γ = 90.0°, which is 3.3% larger in volume. The fractional coordinates are left as DFT's.

#### Thermal motion

An atom of mass m has U = Σ E·e·e*/(m·ω²), averaged over the mesh's wave vectors and summed over the branches, where E is a mode's energy with its zero-point part and e the atom's part of its eigenvector. These come from the learned potential's harmonic phonons, on a mesh of 12×6×4. A finite mesh misses a little of the longest waves' motion. At 300 K the distinct sites have the following, in Å², with B = 8π²U for the mean.

| Element and Wyckoff letter | x | y | z | Least U | Middle | Greatest | Mean U | B |
| --- | --- | --- | --- | --- | --- | --- | --- | --- |
| F a | 0.0261 | 0.5300 | 0.5799 | 0.0081 | 0.0155 | 0.0183 | 0.0140 | 1.10 |
| F a | 0.6064 | 0.1839 | 0.6777 | 0.0083 | 0.0139 | 0.0204 | 0.0142 | 1.12 |
| F a | 0.2380 | 0.9723 | 0.7524 | 0.0135 | 0.0139 | 0.0226 | 0.0167 | 1.32 |
| F a | 0.3099 | 0.5039 | 0.4011 | 0.0083 | 0.0143 | 0.0199 | 0.0141 | 1.12 |
| F a | 0.8084 | 0.5720 | 0.4015 | 0.0077 | 0.0137 | 0.0187 | 0.0134 | 1.06 |
| F a | 0.5793 | 0.1374 | 0.2317 | 0.0145 | 0.0178 | 0.0283 | 0.0202 | 1.60 |
| F a | 0.6771 | 0.1760 | 0.0381 | 0.0158 | 0.0551 | 0.0723 | 0.0477 | 3.77 |
| F a | 0.2091 | 0.0859 | 0.0428 | 0.0185 | 0.0522 | 0.0538 | 0.0415 | 3.28 |
| F a | 0.9153 | 0.3142 | 0.5063 | 0.0117 | 0.0130 | 0.0152 | 0.0133 | 1.05 |
| F a | 0.5748 | 0.6376 | 0.8491 | 0.0116 | 0.0176 | 0.0229 | 0.0174 | 1.37 |
| F a | 0.1063 | 0.2535 | 0.6778 | 0.0083 | 0.0138 | 0.0204 | 0.0141 | 1.12 |
| F a | 0.3863 | 0.8725 | 0.9436 | 0.0133 | 0.0370 | 0.0479 | 0.0327 | 2.58 |
| F a | 0.5249 | 0.4512 | 0.5852 | 0.0073 | 0.0150 | 0.0193 | 0.0139 | 1.10 |
| F a | 0.6990 | 0.3378 | 0.3348 | 0.0079 | 0.0136 | 0.0207 | 0.0141 | 1.11 |
| F a | 0.1985 | 0.2756 | 0.3344 | 0.0082 | 0.0134 | 0.0209 | 0.0142 | 1.12 |
| F a | 0.5051 | 0.9407 | 0.1450 | 0.0178 | 0.0364 | 0.0411 | 0.0318 | 2.51 |
| F a | 0.1165 | 0.0424 | 0.2328 | 0.0138 | 0.0196 | 0.0250 | 0.0195 | 1.54 |
| F a | 0.0177 | 0.7692 | 0.1449 | 0.0173 | 0.0325 | 0.0445 | 0.0315 | 2.48 |
| F a | 0.4148 | 0.2101 | 0.5061 | 0.0118 | 0.0135 | 0.0157 | 0.0136 | 1.08 |
| F a | 0.7362 | 0.4277 | 0.7514 | 0.0126 | 0.0136 | 0.0220 | 0.0161 | 1.27 |
| F a | 0.0242 | 0.0332 | 0.5862 | 0.0074 | 0.0156 | 0.0198 | 0.0143 | 1.13 |
| F a | 0.5892 | 0.6933 | 0.6534 | 0.0078 | 0.0146 | 0.0275 | 0.0166 | 1.31 |
| F a | 0.2085 | 0.5098 | 0.7480 | 0.0111 | 0.0141 | 0.0179 | 0.0144 | 1.14 |
| F a | 0.3083 | 0.0073 | 0.4016 | 0.0077 | 0.0143 | 0.0190 | 0.0137 | 1.08 |
| F a | 0.8076 | 0.0754 | 0.4017 | 0.0083 | 0.0145 | 0.0209 | 0.0145 | 1.15 |
| F a | 0.6233 | 0.6271 | 0.2310 | 0.0134 | 0.0185 | 0.0265 | 0.0195 | 1.54 |
| F a | 0.7369 | 0.6792 | 0.0383 | 0.0162 | 0.0407 | 0.0589 | 0.0386 | 3.05 |
| F a | 0.1949 | 0.5809 | 0.0429 | 0.0171 | 0.0388 | 0.0497 | 0.0352 | 2.78 |
| F a | 0.9214 | 0.8218 | 0.4829 | 0.0119 | 0.0138 | 0.0150 | 0.0136 | 1.07 |
| F a | 0.7076 | 0.8913 | 0.7493 | 0.0113 | 0.0140 | 0.0186 | 0.0146 | 1.15 |
| F a | 0.0875 | 0.7559 | 0.6542 | 0.0077 | 0.0145 | 0.0283 | 0.0168 | 1.33 |
| F a | 0.8927 | 0.4276 | 0.9393 | 0.0133 | 0.0336 | 0.0478 | 0.0315 | 2.49 |
| F a | 0.5248 | 0.9569 | 0.5806 | 0.0083 | 0.0162 | 0.0185 | 0.0144 | 1.13 |
| F a | 0.7145 | 0.8501 | 0.3165 | 0.0085 | 0.0144 | 0.0202 | 0.0144 | 1.13 |
| F a | 0.2148 | 0.7730 | 0.3166 | 0.0084 | 0.0140 | 0.0197 | 0.0140 | 1.11 |
| F a | 0.7829 | 0.4393 | 0.1378 | 0.0162 | 0.0298 | 0.0468 | 0.0309 | 2.44 |
| F a | 0.0856 | 0.5287 | 0.2336 | 0.0131 | 0.0175 | 0.0255 | 0.0187 | 1.48 |
| F a | 0.2827 | 0.2787 | 0.1347 | 0.0175 | 0.0337 | 0.0527 | 0.0346 | 2.73 |
| F a | 0.4217 | 0.7161 | 0.4821 | 0.0118 | 0.0143 | 0.0150 | 0.0137 | 1.08 |
| F a | 0.0752 | 0.7121 | 0.8499 | 0.0115 | 0.0172 | 0.0232 | 0.0173 | 1.36 |
| V a | 0.4131 | 0.1155 | 0.1218 | 0.0121 | 0.0185 | 0.0306 | 0.0204 | 1.61 |
| V a | 0.9261 | 0.6058 | 0.1229 | 0.0110 | 0.0202 | 0.0243 | 0.0185 | 1.46 |
| Co a | 0.8129 | 0.3535 | 0.6340 | 0.0066 | 0.0068 | 0.0122 | 0.0085 | 0.67 |
| Co a | 0.5064 | 0.1716 | 0.3696 | 0.0066 | 0.0074 | 0.0145 | 0.0095 | 0.75 |
| Co a | 0.9003 | 0.5450 | 0.8306 | 0.0100 | 0.0110 | 0.0130 | 0.0113 | 0.90 |
| Co a | 0.3130 | 0.1063 | 0.6341 | 0.0066 | 0.0068 | 0.0133 | 0.0089 | 0.70 |
| Co a | 0.0068 | 0.4234 | 0.3709 | 0.0068 | 0.0073 | 0.0126 | 0.0089 | 0.70 |
| Co a | 0.8158 | 0.8662 | 0.6143 | 0.0064 | 0.0069 | 0.0123 | 0.0085 | 0.67 |
| Co a | 0.5120 | 0.6770 | 0.3531 | 0.0068 | 0.0074 | 0.0129 | 0.0090 | 0.71 |
| Co a | 0.4003 | 0.8148 | 0.8332 | 0.0104 | 0.0108 | 0.0135 | 0.0116 | 0.91 |
| Co a | 0.3170 | 0.6044 | 0.6134 | 0.0064 | 0.0069 | 0.0119 | 0.0084 | 0.66 |
| Co a | 0.0108 | 0.9269 | 0.3540 | 0.0069 | 0.0073 | 0.0131 | 0.0091 | 0.72 |

| T (K) | Mean U of F | Mean U of V | Mean U of Co |
| --- | --- | --- | --- |
| 0 | 0.0046 | 0.0024 | 0.0017 |
| 100 | 0.0082 | 0.0070 | 0.0036 |
| 200 | 0.0141 | 0.0132 | 0.0064 |
| 300 | 0.0204 | 0.0195 | 0.0094 |
| 400 | 0.0268 | 0.0258 | 0.0124 |
| 600 | 0.0398 | 0.0385 | 0.0184 |
| 900 | 0.0593 | 0.0577 | 0.0275 |

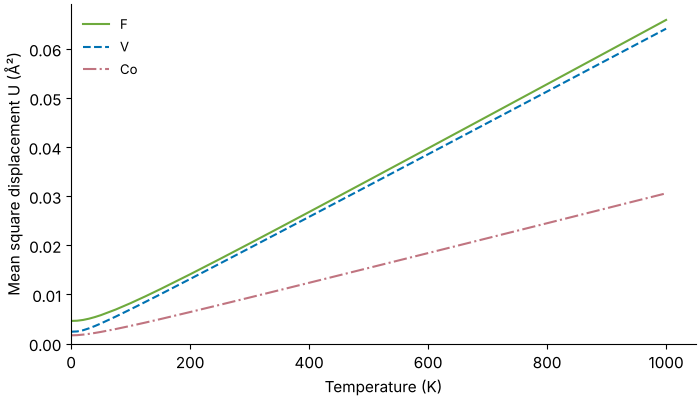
The harmonic mean square displacement along one direction in S10, averaged over directions and over each element's atoms. What remains at 0 K is zero-point motion.

#### The strongest X-ray line, worked through

For 0 0 1, d = 13.6540 Å, so 2θ = 6.47° and sin θ/λ = 0.0366 per Å. Each element's sum is over its atoms in the calculated cell of 52, and holds their phases and thermal factors.

| Element | f (electrons) | Sum, real part | Imaginary part |
| --- | --- | --- | --- |
| F | 8.90 | −4.656 | 2.304 |
| V | 22.56 | 1.436 | 1.389 |
| Co | 26.63 | −4.433 | −1.496 |

Adding f times each sum gives |F| = 127.7 electrons. The line's strength is |F|² times the number of equivalent reflections, 2, times the Lorentz and polarisation factor (1 + cos²2θ)/(sin²θ·cos θ) = 625.4. Neutrons have the same form without the factor 1 + cos²2θ.

#### Lines

From 2θ = 3.1° to 70°, 170 distinct reflections reach 1% of the strongest for X-rays or for neutrons. These are the 150 strongest. Reflections that overlap are listed apart.

| h k l | d (Å) | 2θ (°) | Equivalents | X-ray F (electrons) | X-ray strength (strongest = 100) | Neutron F (fm) | Neutron strength (strongest = 100) |
| --- | --- | --- | --- | --- | --- | --- | --- |
| 0 0 1 | 13.6540 | 6.47 | 2 | 127.7 | 100.0 | 38.9 | 100.0 |
| 0 1 0 | 9.5048 | 9.30 | 2 | 53.0 | 8.3 | 16.9 | 9.1 |
| 0 1 1 | 8.5678 | 10.32 | 2 | 49.2 | 5.8 | 15.6 | 6.4 |
| 0 1 −1 | 7.2087 | 12.27 | 2 | 49.3 | 4.1 | 15.5 | 4.4 |
| 0 0 2 | 6.8270 | 12.96 | 2 | 57.9 | 5.1 | 16.9 | 4.7 |
| 0 1 2 | 6.0967 | 14.52 | 2 | 54.5 | 3.6 | 16.8 | 3.7 |
| 0 1 −2 | 5.1201 | 17.31 | 2 | 46.4 | 1.8 | 13.6 | 1.7 |
| 0 2 1 | 4.7662 | 18.60 | 2 | 52.4 | 2.0 | 9.4 | 0.7 |
| 0 2 0 | 4.7524 | 18.66 | 2 | 50.2 | 1.8 | 8.2 | 0.5 |
| 1 −1 0 | 4.6427 | 19.10 | 2 | 94.3 | 6.1 | 22.8 | 4.0 |
| 0 0 3 | 4.5513 | 19.49 | 2 | 93.2 | 5.7 | 23.8 | 4.2 |
| 1 1 0 | 4.5234 | 19.61 | 2 | 84.3 | 4.6 | 19.9 | 2.9 |
| 1 −1 1 | 4.4821 | 19.79 | 2 | 100.9 | 6.5 | 23.5 | 4.0 |
| 0 1 3 | 4.4318 | 20.02 | 2 | 44.3 | 1.2 | 13.4 | 1.3 |
| 0 2 2 | 4.2839 | 20.72 | 2 | 62.2 | 2.2 | 13.0 | 1.1 |
| 1 1 2 | 4.2590 | 20.84 | 2 | 75.0 | 3.2 | 12.7 | 1.0 |
| 0 2 −1 | 4.2539 | 20.87 | 2 | 59.8 | 2.0 | 11.6 | 0.9 |
| 1 1 −1 | 4.0214 | 22.09 | 2 | 96.6 | 4.7 | 22.2 | 2.9 |
| 0 1 −3 | 3.8412 | 23.14 | 2 | 67.2 | 2.1 | 17.6 | 1.7 |
| −1 1 2 | 3.7318 | 23.82 | 2 | 53.6 | 1.2 | 8.7 | 0.4 |
| 1 1 3 | 3.6674 | 24.25 | 2 | 81.5 | 2.8 | 13.8 | 0.9 |
| 1 2 1 | 3.5743 | 24.89 | 2 | 179.0 | 12.6 | 31.5 | 4.6 |
| 1 −2 0 | 3.5723 | 24.91 | 2 | 182.2 | 13.1 | 31.2 | 4.5 |
| −1 2 1 | 3.4733 | 25.63 | 2 | 91.5 | 3.1 | 12.2 | 0.6 |
| 1 2 0 | 3.4643 | 25.69 | 2 | 86.9 | 2.8 | 10.7 | 0.5 |
| 1 2 2 | 3.4512 | 25.79 | 2 | 190.5 | 13.3 | 19.1 | 1.6 |
| 1 −2 1 | 3.4390 | 25.89 | 2 | 184.7 | 12.4 | 18.6 | 1.5 |
| 0 1 4 | 3.4169 | 26.06 | 2 | 65.9 | 1.6 | 13.8 | 0.8 |
| 0 0 4 | 3.4135 | 26.08 | 2 | 239.1 | 20.4 | 21.0 | 1.9 |
| −1 1 3 | 3.1528 | 28.28 | 2 | 78.1 | 1.8 | 14.5 | 0.8 |
| −1 2 3 | 2.8382 | 31.50 | 2 | 184.9 | 8.2 | 27.4 | 2.2 |
| 1 2 −2 | 2.8217 | 31.68 | 2 | 188.4 | 8.4 | 27.4 | 2.2 |
| 1 2 4 | 2.8005 | 31.93 | 2 | 117.8 | 3.2 | 8.6 | 0.2 |
| 1 −2 3 | 2.7828 | 32.14 | 2 | 119.8 | 3.3 | 6.8 | 0.1 |
| 1 −3 0 | 2.7476 | 32.56 | 2 | 33.5 | 0.2 | 22.3 | 1.4 |
| 0 0 5 | 2.7308 | 32.77 | 2 | 92.1 | 1.9 | 18.9 | 1.0 |
| 1 3 0 | 2.6735 | 33.49 | 2 | 27.9 | 0.2 | 26.0 | 1.8 |
| 1 −3 1 | 2.6587 | 33.68 | 2 | 13.7 | 0.0 | 22.8 | 1.4 |
| 2 0 1 | 2.6533 | 33.75 | 2 | 117.6 | 2.8 | 22.1 | 1.3 |
| 2 0 0 | 2.6148 | 34.27 | 2 | 78.8 | 1.2 | 31.8 | 2.6 |
| 2 0 2 | 2.5945 | 34.54 | 2 | 145.9 | 4.2 | 40.0 | 4.0 |
| 2 −1 1 | 2.5529 | 35.12 | 2 | 28.8 | 0.2 | 23.5 | 1.3 |
| 1 3 −1 | 2.5119 | 35.72 | 2 | 16.1 | 0.0 | 29.4 | 2.0 |
| −1 2 4 | 2.4933 | 35.99 | 2 | 125.1 | 2.8 | 18.0 | 0.7 |
| 2 0 −1 | 2.4907 | 36.03 | 2 | 65.5 | 0.8 | 38.9 | 3.5 |
| 1 2 −3 | 2.4782 | 36.22 | 2 | 119.1 | 2.5 | 20.3 | 0.9 |
| 1 2 5 | 2.4591 | 36.51 | 2 | 38.5 | 0.3 | 61.5 | 8.5 |
| 2 0 3 | 2.4559 | 36.56 | 2 | 84.4 | 1.2 | 39.2 | 3.4 |
| 1 −2 4 | 2.4433 | 36.75 | 2 | 40.9 | 0.3 | 63.5 | 9.0 |
| −1 3 3 | 2.4267 | 37.02 | 2 | 27.2 | 0.1 | 30.3 | 2.0 |
| 0 4 1 | 2.4166 | 37.17 | 2 | 66.8 | 0.7 | 63.8 | 8.9 |
| 1 3 4 | 2.4053 | 37.36 | 2 | 34.8 | 0.2 | 28.2 | 1.7 |
| 2 −2 0 | 2.3214 | 38.76 | 2 | 45.3 | 0.3 | 27.9 | 1.6 |
| 2 2 1 | 2.3208 | 38.77 | 2 | 45.7 | 0.3 | 26.5 | 1.4 |
| 2 2 2 | 2.3153 | 38.87 | 2 | 12.0 | 0.0 | 24.8 | 1.2 |
| 2 0 −2 | 2.3133 | 38.90 | 2 | 30.4 | 0.1 | 96.5 | 18.7 |
| 2 0 4 | 2.2718 | 39.64 | 2 | 123.8 | 2.2 | 37.5 | 2.7 |
| −2 2 1 | 2.2652 | 39.76 | 2 | 22.5 | 0.1 | 42.7 | 3.5 |
| 2 2 0 | 2.2617 | 39.83 | 2 | 23.6 | 0.1 | 43.6 | 3.7 |
| 2 1 4 | 2.2583 | 39.89 | 2 | 17.0 | 0.0 | 33.7 | 2.2 |
| 2 2 3 | 2.2464 | 40.11 | 2 | 59.8 | 0.5 | 80.2 | 12.2 |
| 2 −2 2 | 2.2410 | 40.21 | 2 | 65.3 | 0.6 | 83.9 | 13.3 |
| 0 2 6 | 2.2159 | 40.68 | 2 | 147.7 | 3.0 | 161.9 | 48.6 |
| 0 2 −5 | 2.2007 | 40.98 | 2 | 147.9 | 2.9 | 161.5 | 47.7 |
| −1 4 1 | 2.1946 | 41.10 | 2 | 64.2 | 0.5 | 59.2 | 6.4 |
| 1 3 5 | 2.1932 | 41.12 | 2 | 17.5 | 0.0 | 33.3 | 2.0 |
| 1 4 1 | 2.1928 | 41.13 | 2 | 77.7 | 0.8 | 68.8 | 8.6 |
| 1 4 2 | 2.1925 | 41.14 | 2 | 79.6 | 0.8 | 62.3 | 7.1 |
| −1 2 5 | 2.1911 | 41.17 | 2 | 51.3 | 0.3 | 33.6 | 2.1 |
| 1 −4 0 | 2.1889 | 41.21 | 2 | 78.5 | 0.8 | 62.4 | 7.1 |
| 1 2 −4 | 2.1781 | 41.42 | 2 | 52.9 | 0.4 | 38.0 | 2.6 |
| 2 −1 4 | 2.1637 | 41.71 | 2 | 22.8 | 0.1 | 40.1 | 2.9 |
| 1 2 6 | 2.1619 | 41.75 | 2 | 67.2 | 0.6 | 42.4 | 3.2 |
| −2 2 2 | 2.1569 | 41.85 | 2 | 54.2 | 0.4 | 40.1 | 2.8 |
| 2 2 −1 | 2.1514 | 41.96 | 2 | 47.9 | 0.3 | 39.5 | 2.7 |
| 1 −2 5 | 2.1486 | 42.02 | 2 | 66.4 | 0.6 | 40.4 | 2.9 |
| −1 4 2 | 2.1454 | 42.08 | 2 | 133.5 | 2.3 | 126.1 | 27.7 |
| 0 4 4 | 2.1419 | 42.15 | 2 | 66.6 | 0.6 | 26.9 | 1.3 |
| 1 4 0 | 2.1387 | 42.22 | 2 | 129.9 | 2.1 | 124.3 | 26.8 |
| 1 4 3 | 2.1378 | 42.24 | 2 | 35.6 | 0.2 | 32.6 | 1.8 |
| 0 3 −4 | 2.1360 | 42.28 | 2 | 34.5 | 0.1 | 30.8 | 1.6 |
| 2 2 4 | 2.1295 | 42.41 | 2 | 122.6 | 1.9 | 110.5 | 21.0 |
| 1 −4 1 | 2.1295 | 42.41 | 2 | 42.5 | 0.2 | 36.6 | 2.3 |
| 2 −2 3 | 2.1225 | 42.56 | 2 | 122.0 | 1.8 | 108.0 | 19.9 |
| 2 0 −3 | 2.1163 | 42.69 | 2 | 65.7 | 0.5 | 114.7 | 22.4 |
| −2 1 3 | 2.1156 | 42.71 | 2 | 31.6 | 0.1 | 33.7 | 1.9 |
| 2 0 5 | 2.0741 | 43.60 | 2 | 104.5 | 1.3 | 31.1 | 1.6 |
| −1 4 3 | 2.0514 | 44.11 | 2 | 66.5 | 0.5 | 62.5 | 6.3 |
| 1 4 −1 | 2.0411 | 44.34 | 2 | 61.4 | 0.4 | 58.8 | 5.5 |
| 2 1 −3 | 2.0193 | 44.85 | 2 | 5.8 | 0.0 | 28.6 | 1.3 |
| −2 2 3 | 2.0173 | 44.90 | 2 | 60.6 | 0.4 | 32.5 | 1.6 |
| 2 2 −2 | 2.0107 | 45.05 | 2 | 59.4 | 0.4 | 29.2 | 1.3 |
| 2 2 5 | 1.9858 | 45.65 | 2 | 98.1 | 1.0 | 70.0 | 7.4 |
| 0 4 5 | 1.9803 | 45.78 | 2 | 138.8 | 2.0 | 23.4 | 0.8 |
| 2 −2 4 | 1.9781 | 45.84 | 2 | 90.9 | 0.9 | 68.6 | 7.1 |
| 0 4 −3 | 1.9645 | 46.17 | 2 | 138.5 | 2.0 | 22.7 | 0.8 |
| 0 2 7 | 1.9325 | 46.98 | 2 | 80.3 | 0.6 | 57.7 | 4.8 |
| 0 2 −6 | 1.9206 | 47.29 | 2 | 82.3 | 0.7 | 55.9 | 4.5 |
| 1 2 7 | 1.9129 | 47.49 | 2 | 46.3 | 0.2 | 36.7 | 1.9 |
| 1 −2 6 | 1.9019 | 47.78 | 2 | 47.6 | 0.2 | 40.4 | 2.3 |
| 2 1 6 | 1.8947 | 47.98 | 2 | 51.6 | 0.3 | 30.6 | 1.3 |
| 2 4 2 | 1.7871 | 51.07 | 2 | 158.5 | 2.1 | 36.5 | 1.7 |
| 2 −4 0 | 1.7862 | 51.10 | 2 | 159.1 | 2.1 | 37.7 | 1.8 |
| −2 4 1 | 1.7757 | 51.42 | 2 | 82.6 | 0.5 | 37.1 | 1.7 |
| 2 4 1 | 1.7738 | 51.48 | 2 | 75.2 | 0.5 | 34.7 | 1.5 |
| 2 4 3 | 1.7703 | 51.59 | 2 | 124.3 | 1.2 | 19.1 | 0.4 |
| −2 4 2 | 1.7366 | 52.66 | 2 | 94.5 | 0.7 | 34.6 | 1.4 |
| 2 4 0 | 1.7322 | 52.81 | 2 | 98.5 | 0.7 | 37.5 | 1.7 |
| −1 2 7 | 1.7268 | 52.99 | 2 | 172.6 | 2.2 | 81.8 | 7.9 |
| 2 −4 2 | 1.7195 | 53.23 | 2 | 72.3 | 0.4 | 33.3 | 1.3 |
| 1 2 −6 | 1.7178 | 53.28 | 2 | 173.3 | 2.2 | 80.3 | 7.5 |
| 2 0 7 | 1.7099 | 53.55 | 2 | 101.0 | 0.7 | 35.8 | 1.5 |
| 0 0 8 | 1.7067 | 53.66 | 2 | 146.4 | 1.6 | 31.2 | 1.1 |
| 1 2 8 | 1.7066 | 53.66 | 2 | 134.7 | 1.3 | 30.9 | 1.1 |
| 1 −2 7 | 1.6976 | 53.97 | 2 | 140.5 | 1.4 | 35.1 | 1.4 |
| −2 4 3 | 1.6743 | 54.78 | 2 | 198.7 | 2.7 | 79.0 | 7.0 |
| 2 4 −1 | 1.6679 | 55.01 | 2 | 202.8 | 2.8 | 82.0 | 7.5 |
| 3 2 2 | 1.6614 | 55.24 | 2 | 198.2 | 2.7 | 83.5 | 7.7 |
| 3 −2 1 | 1.6608 | 55.27 | 2 | 197.3 | 2.7 | 86.7 | 8.3 |
| 3 2 3 | 1.6460 | 55.81 | 2 | 174.3 | 2.0 | 82.4 | 7.4 |
| 3 −2 2 | 1.6443 | 55.87 | 2 | 175.3 | 2.0 | 79.3 | 6.8 |
| −2 4 4 | 1.5959 | 57.72 | 2 | 146.9 | 1.3 | 68.7 | 4.9 |
| 2 4 −2 | 1.5883 | 58.02 | 2 | 140.6 | 1.2 | 64.4 | 4.2 |
| 2 0 −6 | 1.5874 | 58.06 | 2 | 168.7 | 1.7 | 54.8 | 3.1 |
| 1 5 6 | 1.5820 | 58.27 | 2 | 96.1 | 0.6 | 42.5 | 1.8 |
| 2 4 6 | 1.5783 | 58.43 | 2 | 170.1 | 1.7 | 40.3 | 1.6 |
| 2 −4 4 | 1.5696 | 58.78 | 2 | 168.1 | 1.7 | 38.6 | 1.5 |
| 2 0 8 | 1.5562 | 59.34 | 2 | 122.8 | 0.9 | 60.0 | 3.5 |
| −1 2 8 | 1.5523 | 59.50 | 2 | 161.7 | 1.5 | 58.9 | 3.4 |
| 0 6 4 | 1.5488 | 59.65 | 2 | 51.9 | 0.2 | 35.7 | 1.2 |
| 1 2 −7 | 1.5448 | 59.82 | 2 | 159.8 | 1.5 | 58.6 | 3.3 |
| 0 6 −1 | 1.5417 | 59.95 | 2 | 49.5 | 0.1 | 35.6 | 1.2 |
| 1 6 3 | 1.5325 | 60.35 | 2 | 150.1 | 1.3 | 39.5 | 1.5 |
| 1 −6 0 | 1.5292 | 60.49 | 2 | 152.2 | 1.3 | 44.0 | 1.9 |
| 1 −5 4 | 1.5250 | 60.68 | 2 | 85.0 | 0.4 | 46.8 | 2.1 |
| 1 6 5 | 1.4612 | 63.63 | 2 | 126.6 | 0.8 | 61.3 | 3.3 |
| 1 −6 2 | 1.4537 | 64.00 | 2 | 132.8 | 0.9 | 68.4 | 4.1 |
| 2 0 −7 | 1.4492 | 64.22 | 2 | 77.3 | 0.3 | 43.0 | 1.6 |
| 2 2 9 | 1.4240 | 65.50 | 2 | 62.3 | 0.2 | 43.4 | 1.6 |
| 2 0 9 | 1.4220 | 65.60 | 2 | 196.3 | 1.8 | 119.8 | 12.2 |
| 2 −2 8 | 1.4182 | 65.80 | 2 | 55.3 | 0.1 | 41.5 | 1.5 |
| −1 6 5 | 1.4123 | 66.11 | 2 | 144.2 | 1.0 | 51.7 | 2.2 |
| 2 4 −4 | 1.4108 | 66.18 | 2 | 80.5 | 0.3 | 38.7 | 1.3 |
| 1 6 6 | 1.4062 | 66.43 | 2 | 170.9 | 1.3 | 126.3 | 13.3 |
| 1 6 −2 | 1.4041 | 66.55 | 2 | 136.2 | 0.8 | 47.2 | 1.9 |
| 1 −6 3 | 1.3974 | 66.90 | 2 | 170.0 | 1.3 | 127.6 | 13.5 |
| 2 −1 9 | 1.3757 | 68.10 | 2 | 61.7 | 0.2 | 48.6 | 1.9 |
| 0 0 10 | 1.3654 | 68.69 | 2 | 102.3 | 0.4 | 54.4 | 2.4 |
| −1 6 6 | 1.3505 | 69.55 | 2 | 18.8 | 0.0 | 43.5 | 1.5 |
| 1 6 7 | 1.3438 | 69.95 | 2 | 166.3 | 1.1 | 111.6 | 9.7 |

### Limits

As a test, six supercells were drawn from the harmonic phonons' own distribution of displacements, with zero-point motion. This is the rms force that the harmonic constants miss in them, as a share of the whole, at the first of 100, 300 and 600 K where it passes 40%. A large share need not shift an element's mean frequency much.

| T (K) | All atoms of S10 | F | V | Co |
| --- | --- | --- | --- | --- |
| 600 | 49% | 50% | 49% | 48% |

Texture, absorption, anomalous scattering and diffuse scattering are left out. The neutron pattern is the nuclei's alone, with no magnetic lines. With the force constants interpolated between the supercell's own wave vectors, S10 has imaginary modes down to 0.19i THz, which are left out of any sum that meets them. At q = (−1/9, −1/18, −1/9) in the conventional cell's reciprocal axes, interpolation gives 0.19i THz, and a supercell that holds that wave vector gives 0.33 THz. So that mode is an artefact of the interpolation. In S10 49% of the rms force at 600 K isn't harmonic, so its values at that temperature and above are rough. No separate long-range electric term is added to the phonons, so the splitting of longitudinal from transverse optical modes is missing at Γ and rough near it. Fluorescence from Co would raise the background at this wavelength (copper Kα₁).



Further known sources of error: the form of the fit or interpolation.

## Local structure and the atoms' vibrations of polymorph S10

The phonons here are calculated in the learned interatomic potential that was used for the structure search.

Total scattering and X-ray absorption fine structure see distances between atoms, blurred by vibration. Neighbours tend to move together, so the blur is less than their separate motions would give. For two atoms joined by the unit vector d, the mean square relative displacement is σ² = d·U₁·d + d·U₂·d − 2⟨(d·u₁)(d·u₂)⟩, where U is an atom's own mean square displacement and the last term is summed over all the phonons with their phases.

### Polymorph S10

The phonons are the learned potential's, from a supercell of 416 atoms and a mesh of 12×6×4 wave vectors. Distances are those of its static structure, with no thermal expansion.

#### Near contacts

Each row is a set of contacts that symmetry makes equal, in the first shell of its two elements. Two elements are listed if their shortest distance is within 1.25 times the larger of their nearest-neighbour distances. A shell ends at the widest gap in their distances that begins within 1.35 times the shortest. σ² is in Å². The last column is the share of the two atoms' separate motion at 300 K that their moving together removes.

| Pair | Length (Å) | In the primitive cell | σ² at 20 K | σ² at 100 K | σ² at 200 K | σ² at 300 K | σ² at 450 K | σ² at 600 K | Correlation |
| --- | --- | --- | --- | --- | --- | --- | --- | --- | --- |
| V–F | 1.692 | 1 | 0.0016 | 0.0016 | 0.0016 | 0.0017 | 0.0019 | 0.0022 | 96% |
| V–F | 1.695 | 1 | 0.0016 | 0.0016 | 0.0016 | 0.0017 | 0.0019 | 0.0022 | 96% |
| V–F | 1.696 | 1 | 0.0016 | 0.0016 | 0.0016 | 0.0017 | 0.0019 | 0.0022 | 96% |
| V–F | 1.701 | 1 | 0.0016 | 0.0016 | 0.0016 | 0.0017 | 0.0019 | 0.0022 | 95% |
| V–F | 1.720 | 1 | 0.0016 | 0.0016 | 0.0017 | 0.0018 | 0.0020 | 0.0024 | 96% |
| V–F | 1.724 | 1 | 0.0016 | 0.0016 | 0.0017 | 0.0018 | 0.0020 | 0.0024 | 96% |
| V–F | 1.725 | 1 | 0.0016 | 0.0017 | 0.0017 | 0.0018 | 0.0020 | 0.0024 | 96% |
| V–F | 1.725 | 1 | 0.0016 | 0.0017 | 0.0017 | 0.0018 | 0.0020 | 0.0024 | 96% |
| V–F | 1.935 | 1 | 0.0030 | 0.0032 | 0.0039 | 0.0049 | 0.0067 | 0.0085 | 84% |
| V–F | 1.945 | 1 | 0.0031 | 0.0033 | 0.0041 | 0.0052 | 0.0071 | 0.0091 | 86% |
| V–F | 1.988 | 1 | 0.0037 | 0.0042 | 0.0057 | 0.0076 | 0.0106 | 0.0138 | 76% |
| V–F | 1.993 | 1 | 0.0038 | 0.0044 | 0.0061 | 0.0081 | 0.0115 | 0.0149 | 75% |
| Co–F | 1.704 | 1 | 0.0016 | 0.0016 | 0.0016 | 0.0017 | 0.0019 | 0.0023 | 93% |
| Co–F | 1.704 | 1 | 0.0016 | 0.0016 | 0.0016 | 0.0017 | 0.0019 | 0.0023 | 93% |
| Co–F | 1.846 | 1 | 0.0026 | 0.0027 | 0.0031 | 0.0038 | 0.0050 | 0.0063 | 76% |
| Co–F | 1.847 | 1 | 0.0026 | 0.0027 | 0.0032 | 0.0038 | 0.0051 | 0.0064 | 76% |
| Co–F | 1.858 | 1 | 0.0027 | 0.0028 | 0.0033 | 0.0040 | 0.0053 | 0.0067 | 75% |
| Co–F | 1.859 | 1 | 0.0027 | 0.0028 | 0.0033 | 0.0040 | 0.0054 | 0.0068 | 74% |
| Co–F | 1.867 | 1 | 0.0026 | 0.0026 | 0.0030 | 0.0035 | 0.0046 | 0.0058 | 76% |
| Co–F | 1.868 | 1 | 0.0026 | 0.0026 | 0.0029 | 0.0035 | 0.0045 | 0.0057 | 76% |
| Co–F | 1.873 | 1 | 0.0028 | 0.0030 | 0.0036 | 0.0045 | 0.0061 | 0.0078 | 71% |
| Co–F | 1.876 | 1 | 0.0028 | 0.0030 | 0.0036 | 0.0045 | 0.0060 | 0.0077 | 71% |
| Co–F | 1.878 | 1 | 0.0029 | 0.0030 | 0.0036 | 0.0045 | 0.0060 | 0.0077 | 81% |
| Co–F | 1.879 | 1 | 0.0031 | 0.0034 | 0.0044 | 0.0057 | 0.0078 | 0.0101 | 78% |
| Co–F | 1.881 | 1 | 0.0031 | 0.0035 | 0.0045 | 0.0058 | 0.0080 | 0.0104 | 77% |
| Co–F | 1.882 | 1 | 0.0029 | 0.0030 | 0.0036 | 0.0044 | 0.0059 | 0.0076 | 82% |
| Co–F | 1.882 | 1 | 0.0030 | 0.0033 | 0.0041 | 0.0052 | 0.0070 | 0.0090 | 70% |
| Co–F | 1.884 | 1 | 0.0030 | 0.0032 | 0.0040 | 0.0050 | 0.0068 | 0.0087 | 71% |
| Co–F | 1.885 | 1 | 0.0030 | 0.0032 | 0.0040 | 0.0051 | 0.0069 | 0.0088 | 71% |
| Co–F | 1.887 | 1 | 0.0029 | 0.0031 | 0.0039 | 0.0049 | 0.0066 | 0.0084 | 72% |
| Co–F | 1.892 | 1 | 0.0028 | 0.0029 | 0.0034 | 0.0041 | 0.0055 | 0.0070 | 74% |
| Co–F | 1.892 | 1 | 0.0028 | 0.0029 | 0.0034 | 0.0041 | 0.0055 | 0.0070 | 74% |
| Co–F | 1.895 | 1 | 0.0026 | 0.0026 | 0.0029 | 0.0035 | 0.0045 | 0.0056 | 84% |
| Co–F | 1.896 | 1 | 0.0026 | 0.0026 | 0.0029 | 0.0035 | 0.0045 | 0.0056 | 84% |
| Co–F | 1.897 | 1 | 0.0030 | 0.0032 | 0.0040 | 0.0050 | 0.0068 | 0.0087 | 70% |
| Co–F | 1.898 | 1 | 0.0030 | 0.0032 | 0.0039 | 0.0049 | 0.0066 | 0.0085 | 70% |
| Co–F | 1.898 | 1 | 0.0033 | 0.0037 | 0.0049 | 0.0064 | 0.0089 | 0.0115 | 76% |
| Co–F | 1.900 | 1 | 0.0032 | 0.0036 | 0.0046 | 0.0059 | 0.0081 | 0.0105 | 76% |
| Co–F | 1.900 | 1 | 0.0030 | 0.0031 | 0.0038 | 0.0048 | 0.0064 | 0.0082 | 71% |
| Co–F | 1.900 | 1 | 0.0029 | 0.0031 | 0.0038 | 0.0047 | 0.0064 | 0.0081 | 71% |
| Co–F | 1.904 | 1 | 0.0026 | 0.0026 | 0.0029 | 0.0035 | 0.0045 | 0.0057 | 85% |
| Co–F | 1.906 | 1 | 0.0028 | 0.0029 | 0.0033 | 0.0040 | 0.0053 | 0.0067 | 83% |
| Co–F | 1.906 | 1 | 0.0026 | 0.0026 | 0.0029 | 0.0035 | 0.0046 | 0.0057 | 85% |
| Co–F | 1.907 | 1 | 0.0030 | 0.0031 | 0.0038 | 0.0047 | 0.0064 | 0.0082 | 72% |
| Co–F | 1.909 | 1 | 0.0034 | 0.0038 | 0.0050 | 0.0065 | 0.0090 | 0.0116 | 75% |
| Co–F | 1.909 | 1 | 0.0028 | 0.0029 | 0.0033 | 0.0040 | 0.0053 | 0.0068 | 84% |
| Co–F | 1.910 | 1 | 0.0033 | 0.0036 | 0.0046 | 0.0060 | 0.0082 | 0.0106 | 74% |
| Co–F | 1.911 | 1 | 0.0032 | 0.0034 | 0.0043 | 0.0056 | 0.0077 | 0.0099 | 68% |
| Co–F | 1.911 | 1 | 0.0030 | 0.0032 | 0.0039 | 0.0049 | 0.0067 | 0.0086 | 69% |
| Co–F | 1.912 | 1 | 0.0028 | 0.0029 | 0.0034 | 0.0041 | 0.0055 | 0.0069 | 75% |
| Co–F | 1.912 | 1 | 0.0032 | 0.0035 | 0.0045 | 0.0058 | 0.0080 | 0.0103 | 67% |
| Co–F | 1.913 | 1 | 0.0028 | 0.0029 | 0.0034 | 0.0042 | 0.0056 | 0.0071 | 75% |
| Co–F | 1.913 | 1 | 0.0031 | 0.0034 | 0.0042 | 0.0053 | 0.0073 | 0.0093 | 79% |
| Co–F | 1.914 | 1 | 0.0031 | 0.0032 | 0.0039 | 0.0049 | 0.0067 | 0.0086 | 70% |
| Co–F | 1.916 | 1 | 0.0031 | 0.0033 | 0.0040 | 0.0050 | 0.0068 | 0.0088 | 70% |
| Co–F | 1.918 | 1 | 0.0032 | 0.0034 | 0.0043 | 0.0055 | 0.0075 | 0.0096 | 79% |
| Co–F | 1.925 | 1 | 0.0030 | 0.0031 | 0.0037 | 0.0046 | 0.0062 | 0.0080 | 73% |
| Co–F | 1.925 | 1 | 0.0029 | 0.0031 | 0.0036 | 0.0045 | 0.0061 | 0.0077 | 71% |
| Co–F | 1.928 | 1 | 0.0030 | 0.0031 | 0.0038 | 0.0047 | 0.0064 | 0.0081 | 71% |
| Co–F | 1.928 | 1 | 0.0030 | 0.0032 | 0.0039 | 0.0048 | 0.0065 | 0.0084 | 72% |
| Co–F | 1.928 | 1 | 0.0029 | 0.0031 | 0.0037 | 0.0045 | 0.0061 | 0.0078 | 70% |
| Co–F | 1.931 | 1 | 0.0030 | 0.0032 | 0.0038 | 0.0048 | 0.0065 | 0.0083 | 71% |
| Co–F | 1.931 | 1 | 0.0034 | 0.0037 | 0.0048 | 0.0062 | 0.0085 | 0.0110 | 75% |
| Co–F | 1.933 | 1 | 0.0030 | 0.0033 | 0.0040 | 0.0051 | 0.0070 | 0.0089 | 82% |
| Co–F | 1.933 | 1 | 0.0030 | 0.0032 | 0.0039 | 0.0049 | 0.0067 | 0.0086 | 80% |
| Co–F | 1.936 | 1 | 0.0028 | 0.0028 | 0.0033 | 0.0040 | 0.0053 | 0.0067 | 83% |
| Co–F | 1.938 | 1 | 0.0036 | 0.0040 | 0.0052 | 0.0068 | 0.0095 | 0.0124 | 75% |
| Co–F | 1.938 | 1 | 0.0028 | 0.0029 | 0.0033 | 0.0040 | 0.0053 | 0.0068 | 82% |
| Co–F | 1.957 | 1 | 0.0034 | 0.0037 | 0.0046 | 0.0059 | 0.0082 | 0.0105 | 75% |
| Co–F | 1.962 | 1 | 0.0036 | 0.0039 | 0.0050 | 0.0065 | 0.0090 | 0.0116 | 75% |

Where a shell is narrow, a measurement sees its thermal σ² and the static variance of its lengths added together. By kind, and split at any gap of over 0.2 Å, these are:

| Pair | Contacts in the primitive cell | Mean length (Å) | Static variance (Å²) | Thermal σ² at 20 K (Å²) | At 300 K | Range of lengths (Å) | Range of σ² at 300 K |
| --- | --- | --- | --- | --- | --- | --- | --- |
| V–F from 1.69 Å | 8 | 1.710 | 0.0002 | 0.0016 | 0.0017 | 1.692 to 1.725 | 0.0017 to 0.0018 |
| V–F from 1.94 Å | 4 | 1.965 | 0.0007 | 0.0034 | 0.0065 | 1.935 to 1.993 | 0.0049 to 0.0081 |
| Co–F | 58 | 1.896 | 0.0019 | 0.0029 | 0.0047 | 1.704 to 1.962 | 0.0017 to 0.0068 |

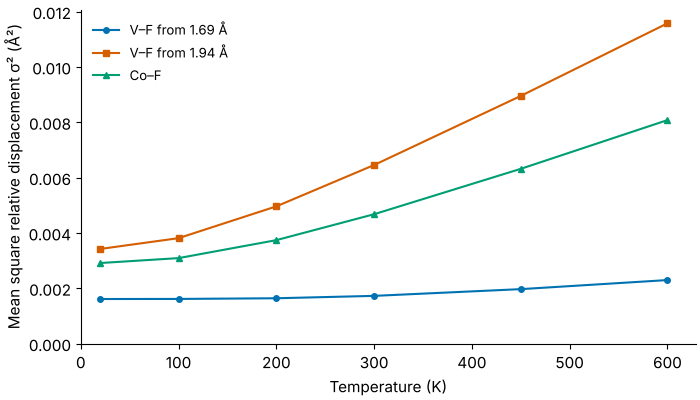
The mean σ² of each kind of near contact in S10. A stiff bond has a small value that rises slowly.

#### Pair distribution

Every pair within 13.5 Å adds a Gaussian of variance σ² at its distance. With ρᵢⱼ(r) the pairs of two elements per Å and per atom, each counted from both of its atoms, ρ the atoms per Å³ and w an element's weight, G(r) = Σ wᵢ·wⱼ·ρᵢⱼ(r)/(⟨w⟩²·r) − 4πr·ρ. Here ρ = 1/13.311. For X-rays w is taken as the atomic number, and for neutrons it is the natural element's scattering length in pymatgen's table. That length is negative for V, whose pairs with the other elements give negative peaks. At 300 K, in 1/Å²:

| r (Å) | X-rays | neutrons |
| --- | --- | --- |
| 1.20 | −1.13 | −1.13 |
| 1.30 | −1.23 | −1.23 |
| 1.40 | −1.32 | −1.32 |
| 1.50 | −1.42 | −1.42 |
| 1.60 | −1.39 | −1.51 |
| 1.70 | 1.19 | −1.41 |
| 1.80 | 2.13 | −0.23 |
| 1.90 | 7.47 | 1.94 |
| 2.00 | 1.95 | −0.46 |
| 2.10 | −1.61 | −1.88 |
| 2.20 | −2.05 | −2.05 |
| 2.30 | −2.06 | −1.86 |
| 2.40 | −1.70 | −0.63 |
| 2.50 | −0.76 | 2.22 |
| 2.60 | 0.23 | 5.24 |
| 2.70 | 0.41 | 5.87 |
| 2.80 | −0.38 | 3.70 |
| 2.90 | −1.24 | 1.37 |
| 3.00 | −1.74 | 0.08 |
| 3.10 | −2.04 | −0.76 |
| 3.20 | −2.04 | −1.40 |
| 3.30 | −1.40 | −1.67 |
| 3.40 | 0.11 | −1.44 |
| 3.50 | 3.58 | −1.14 |
| 3.60 | 5.42 | −0.64 |
| 3.70 | 2.94 | −0.15 |
| 3.80 | 0.67 | 0.08 |
| 3.90 | −0.67 | −0.60 |
| 4.00 | −1.36 | −1.36 |
| 4.10 | −1.45 | −1.57 |
| 4.20 | −0.97 | −1.37 |
| 4.30 | −0.10 | −0.83 |
| 4.40 | 0.89 | −0.06 |
| 4.50 | 1.51 | 0.61 |
| 4.60 | 1.29 | 0.91 |
| 4.70 | 0.80 | 1.11 |
| 4.80 | 0.58 | 1.47 |
| 4.90 | 0.03 | 1.73 |
| 5.00 | −0.49 | 1.78 |
| 5.10 | −0.24 | 1.88 |
| 5.20 | 0.99 | 2.15 |
| 5.30 | 1.93 | 2.12 |
| 5.40 | 1.35 | 1.16 |
| 5.50 | −0.02 | −0.38 |
| 5.60 | −0.68 | −1.37 |
| 5.70 | −0.50 | −1.70 |
| 5.80 | −0.13 | −1.74 |
| 5.90 | −0.26 | −1.65 |
| 6.00 | −0.71 | −1.48 |
| 6.10 | −1.20 | −1.34 |
| 6.20 | −1.57 | −1.15 |
| 6.30 | −1.41 | −0.78 |
| 6.40 | −0.91 | −0.46 |
| 6.50 | −0.69 | −0.40 |
| 6.60 | −0.47 | −0.24 |
| 6.70 | 0.00 | 0.25 |
| 6.80 | 0.44 | 0.81 |
| 6.90 | 0.86 | 1.23 |
| 7.00 | 1.52 | 1.62 |
| 7.10 | 2.05 | 1.93 |
| 7.20 | 1.01 | 1.84 |
| 7.30 | −0.44 | 1.46 |
| 7.40 | −1.05 | 0.89 |
| 7.50 | −0.97 | 0.11 |
| 7.60 | −0.26 | −0.57 |
| 7.70 | 0.23 | −0.91 |
| 7.80 | 0.03 | −0.96 |
| 7.90 | −0.28 | −1.01 |
| 8.00 | −0.49 | −1.29 |

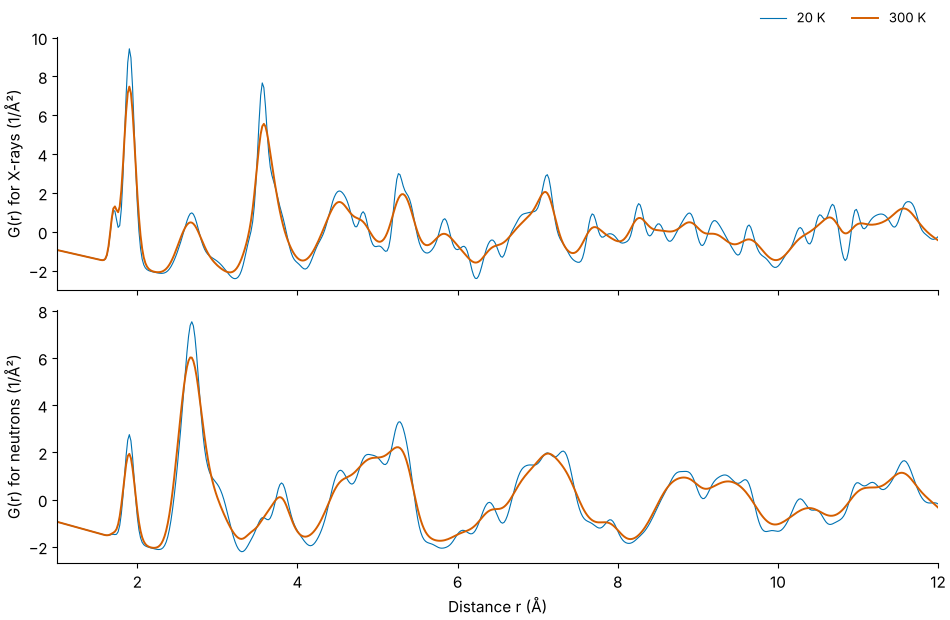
The reduced pair distribution function of S10 at 20 and 300 K, weighted for X-rays and for neutrons. The peaks' widths come from harmonic vibration alone, with no instrument's blur.

#### Kinetic energies and isotopes

An atom's kinetic energy K is half of its share of every mode's energy, and its mean force constant is its mass times its mean square angular frequency. K exceeds the classical 3kT/2 by an amount that, when hot, goes as the force constant over the mass, so among one element's sites the stiffest draws the heavy isotopes most. Modes too soft to count elsewhere are given their classical energy here. For a nominal isotope one unit heavier than the element's mean mass m, whether or not it has one, ln β = (K/kT − 3/2)/(m + 1), to first order in the mass. For the first site below at 300 K that is (47.058/25.852 − 1.5)/(19.00 + 1) = 16.02×10⁻³. Between two phases at equilibrium the difference of their 1000 ln β is the vibrational part of the fractionation, per thousand. In the heaviest elements the nucleus's size matters more.

| Element | Atoms | Nearest neighbour (Å) | K at 20 K (meV) | K at 300 K | K at 600 K | Force constant (N/m) | 1000 ln β at 300 K | At 600 K |
| --- | --- | --- | --- | --- | --- | --- | --- | --- |
| F | 1 | 1.876 | 28.824 | 47.058 | 81.937 | 135 | 16.02 | 4.24 |
| F | 1 | 1.897 | 27.052 | 46.095 | 81.404 | 118 | 14.15 | 3.72 |
| F | 1 | 1.909 | 25.851 | 45.461 | 81.052 | 107 | 12.93 | 3.38 |
| F | 1 | 1.885 | 28.365 | 46.797 | 81.798 | 130 | 15.51 | 4.10 |
| F | 1 | 1.858 | 29.044 | 47.100 | 81.959 | 135 | 16.10 | 4.26 |
| F | 1 | 1.933 | 29.265 | 47.211 | 82.001 | 137 | 16.31 | 4.30 |
| F | 1 | 1.692 | 30.311 | 50.319 | 84.046 | 205 | 22.32 | 6.28 |
| F | 1 | 1.696 | 30.409 | 50.224 | 83.972 | 202 | 22.14 | 6.21 |
| F | 1 | 1.900 | 27.472 | 46.194 | 81.456 | 120 | 14.34 | 3.77 |
| F | 1 | 1.904 | 27.630 | 46.572 | 81.669 | 126 | 15.07 | 3.98 |
| F | 1 | 1.898 | 27.103 | 46.120 | 81.418 | 118 | 14.20 | 3.73 |
| F | 1 | 1.704 | 25.932 | 48.346 | 82.925 | 169 | 18.51 | 5.19 |
| F | 1 | 1.868 | 28.847 | 47.113 | 81.972 | 136 | 16.12 | 4.27 |
| F | 1 | 1.847 | 28.941 | 47.194 | 82.025 | 138 | 16.28 | 4.32 |
| F | 1 | 1.846 | 29.023 | 47.248 | 82.056 | 139 | 16.38 | 4.35 |
| F | 1 | 1.725 | 30.232 | 49.653 | 83.582 | 189 | 21.03 | 5.83 |
| F | 1 | 1.879 | 28.125 | 46.771 | 81.777 | 130 | 15.46 | 4.08 |
| F | 1 | 1.724 | 30.293 | 49.696 | 83.608 | 190 | 21.12 | 5.85 |
| F | 1 | 1.898 | 27.252 | 46.087 | 81.398 | 118 | 14.14 | 3.72 |
| F | 1 | 1.910 | 26.081 | 45.564 | 81.108 | 109 | 13.13 | 3.44 |
| F | 1 | 1.867 | 28.757 | 47.078 | 81.954 | 135 | 16.05 | 4.25 |
| F | 1 | 1.892 | 28.235 | 46.829 | 81.811 | 131 | 15.57 | 4.12 |
| F | 1 | 1.896 | 30.553 | 47.779 | 82.307 | 146 | 17.41 | 4.59 |
| F | 1 | 1.859 | 29.057 | 47.110 | 81.964 | 136 | 16.12 | 4.26 |
| F | 1 | 1.887 | 28.505 | 46.862 | 81.833 | 132 | 15.64 | 4.14 |
| F | 1 | 1.881 | 27.941 | 46.659 | 81.714 | 128 | 15.24 | 4.02 |
| F | 1 | 1.701 | 30.217 | 50.030 | 83.847 | 198 | 21.76 | 6.08 |
| F | 1 | 1.695 | 30.575 | 50.208 | 83.962 | 202 | 22.11 | 6.20 |
| F | 1 | 1.882 | 28.388 | 46.735 | 81.755 | 129 | 15.39 | 4.06 |
| F | 1 | 1.895 | 30.510 | 47.742 | 82.286 | 145 | 17.34 | 4.57 |
| F | 1 | 1.892 | 28.213 | 46.823 | 81.808 | 131 | 15.56 | 4.11 |
| F | 1 | 1.704 | 26.213 | 48.432 | 82.972 | 171 | 18.67 | 5.24 |
| F | 1 | 1.873 | 28.855 | 47.091 | 81.956 | 135 | 16.08 | 4.25 |
| F | 1 | 1.882 | 28.119 | 46.707 | 81.751 | 129 | 15.34 | 4.06 |
| F | 1 | 1.884 | 28.169 | 46.708 | 81.749 | 129 | 15.34 | 4.06 |
| F | 1 | 1.720 | 30.530 | 49.820 | 83.682 | 192 | 21.36 | 5.92 |
| F | 1 | 1.933 | 29.498 | 47.367 | 82.090 | 139 | 16.61 | 4.38 |
| F | 1 | 1.725 | 30.187 | 49.647 | 83.578 | 189 | 21.02 | 5.82 |
| F | 1 | 1.878 | 28.295 | 46.692 | 81.733 | 128 | 15.31 | 4.04 |
| F | 1 | 1.906 | 27.633 | 46.557 | 81.660 | 126 | 15.05 | 3.97 |
| V | 1 | 1.692 | 36.732 | 54.239 | 86.312 | 744 | 11.51 | 3.26 |
| V | 1 | 1.695 | 36.604 | 54.135 | 86.247 | 738 | 11.44 | 3.24 |
| Co | 1 | 1.897 | 25.072 | 45.206 | 80.910 | 318 | 4.15 | 1.08 |
| Co | 1 | 1.847 | 25.389 | 45.444 | 81.048 | 332 | 4.30 | 1.13 |
| Co | 1 | 1.704 | 25.344 | 46.301 | 81.609 | 390 | 4.86 | 1.31 |
| Co | 1 | 1.898 | 25.042 | 45.191 | 80.902 | 317 | 4.14 | 1.08 |
| Co | 1 | 1.846 | 25.433 | 45.462 | 81.058 | 333 | 4.31 | 1.13 |
| Co | 1 | 1.867 | 26.222 | 45.855 | 81.269 | 353 | 4.57 | 1.20 |
| Co | 1 | 1.881 | 25.498 | 45.459 | 81.052 | 332 | 4.31 | 1.13 |
| Co | 1 | 1.704 | 25.301 | 46.285 | 81.601 | 389 | 4.85 | 1.31 |
| Co | 1 | 1.868 | 26.208 | 45.848 | 81.266 | 353 | 4.56 | 1.20 |
| Co | 1 | 1.879 | 25.567 | 45.497 | 81.073 | 334 | 4.34 | 1.13 |

### Limits

As a test, six supercells were drawn from the harmonic phonons' own distribution of displacements, with zero-point motion. This is the rms force that the harmonic constants miss in them, as a share of the whole, at the first of 100, 300 and 600 K where it passes 40%. A large share need not shift an element's mean frequency much.

| T (K) | All atoms of S10 | F | V | Co |
| --- | --- | --- | --- | --- |
| 600 | 49% | 50% | 49% | 48% |

The motion is harmonic, so the peaks are symmetric. These values have no error bar of their own. With the force constants interpolated between the supercell's own wave vectors, S10 has imaginary modes down to 0.19i THz, which are left out of any sum that meets them. At q = (−1/9, −1/18, −1/9) in the conventional cell's reciprocal axes, interpolation gives 0.19i THz, and a supercell that holds that wave vector gives 0.33 THz. So that mode is an artefact of the interpolation. The potential has no spins, so magnetic order, its heat capacity and its coupling to the lattice are left out. In S10 49% of the rms force at 600 K isn't harmonic, so its values at that temperature and above are rough. No separate long-range electric term is added to the phonons, so the splitting of longitudinal from transverse optical modes is missing at Γ and rough near it.
